# Simulated properties of KEr3Te3Br18Cl4, polymorph S542

The nominal charges in KEr3Te3Br18Cl4 are K +1, Er +3, Te +4, Br -1 and Cl -1. A structure search gave the polymorphs and their orderings their names. “The learned potential” is the interatomic potential of that search. Our DFT code, like VASP, is a plane-wave DFT code. r²SCAN+EpsX is a hybrid whose share of exact exchange is set by the crystal's calculated ε∞. These logs supplement a report on the compound, whose other calculations supply the inputs that aren't derived here.

S542, an ordered state, as relaxed in r²SCAN+rVV10 with no U, in fractional coordinates:
P1; a 6.886, b 16.034, c 18.862, α 87.7, β 82.9, γ 80.5
K 0.329 0.518 0.825
K 0.989 0.012 0.350
Er 0.768 0.123 0.851
Er 0.223 0.362 0.326
Er 0.514 0.604 0.569
Er 0.265 0.890 0.103
Er 0.760 0.963 0.014
Er 0.077 0.516 0.488
Te 0.260 0.217 0.757
Te 0.785 0.279 0.227
Te 0.868 0.723 0.738
Te 0.684 0.805 0.281
Te 0.448 0.980 0.494
Te 0.763 0.547 0.969
Br 0.695 0.134 0.214
Br 0.540 0.794 0.794
Br 0.405 0.745 0.348
Br 0.067 0.365 0.745
Br 0.490 0.052 0.794
Br 0.896 0.439 0.265
Br 0.408 0.444 0.550
Br 0.051 0.041 0.059
Br 0.961 0.964 0.876
Br 0.294 0.519 0.352
Br 0.847 0.816 0.396
Br 0.035 0.724 0.852
Br 0.965 0.287 0.103
Br 0.451 0.217 0.634
Br 0.413 0.975 0.629
Br 0.730 0.076 0.496
Br 0.115 0.447 0.967
Br 0.730 0.540 0.103
Br 0.789 0.556 0.806
Br 0.482 0.980 0.331
Br 0.975 0.136 0.713
Br 0.437 0.364 0.187
Br 0.215 0.116 0.481
Br 0.627 0.414 0.954
Br 0.405 0.640 0.969
Br 0.155 0.892 0.496
Br 0.668 0.743 0.597
Br 0.501 0.755 0.155
Br 0.036 0.206 0.901
Br 0.563 0.280 0.373
Br 0.848 0.507 0.618
Br 0.124 0.206 0.290
Br 0.541 0.283 0.822
Br 0.917 0.669 0.252
Br 0.000 0.853 0.689
Br 0.995 0.811 0.043
Cl 0.032 0.902 0.220
Cl 0.287 0.618 0.688
Cl 0.491 0.884 0.977
Cl 0.531 0.979 0.135
Cl 0.744 0.589 0.445
Cl 0.581 0.114 0.978
Cl 0.030 0.364 0.453
Cl 0.198 0.659 0.506
K has 8 or 9 Br/Cl at 3.01–3.76 Å (uncounted ones from 3.82); Er has 6 Br/Cl at 2.56–2.85 Å; Te has 3 to 6 Br at 2.47–2.97 Å (uncounted ones from 3.03).
By those neighbours, the K polyhedra share corners with one another and form chains; the Er polyhedra share edges with one another and form chains; no two Te share an anion. All the bonds between cations and anions together form sheets.

A calculation below may use another cell or other axes, or relax the structure again.

## Magnetism of KEr3Te3Br18Cl4, polymorph S542

These runs look for the magnetic ground state. They fix a Hubbard U, try several fillings of the open shells, and go on to compare spin orders where there are any to compare.

Starting structure, polymorph S542 (state S530), from a relaxation in r²SCAN+rVV10 that was later run again
atoms  volume (Å³ an atom)
58     35.160

Our DFT code, linear response in r²SCAN+U, polymorph S542, in a first state, with U in = Er 4.0 eV, cell repeated 1×1×1
Crystal: 58 atoms, lattice volume = 2039.304 Å³
The response gave no U.

Mean energy of the shell's filled levels (eV), polymorph S542, and the U at which r²SCAN+U meets HSE06: U in + (HSE06 − at U in) / (at U in + 1 − at U in)
element  measured from                       HSE06  at U in  at U in + 1  U (eV)
Er       the mean of the filled Br p levels  -4.04  -4.088   -4.652       3.91

Our DFT code, linear response in r²SCAN+U, polymorph S542, in the lowest state of the search below, with U in = Er 3.91 eV, cell repeated 1×1×1
Crystal: 58 atoms, lattice volume = 2039.304 Å³
Er (atom 52 and its equivalents): n₀ = 10.9956, χ₀ = -0.0163 eV⁻¹, χ = -0.0162 eV⁻¹, U = 0.254 eV
Er (atom 53 and its equivalents): n₀ = 10.9952, χ₀ = -0.0166 eV⁻¹, χ = -0.0165 eV⁻¹, U = 0.232 eV
Er (atom 54 and its equivalents): n₀ = 10.9953, χ₀ = -0.0164 eV⁻¹, χ = -0.0163 eV⁻¹, U = 0.239 eV
Er (atom 55 and its equivalents): n₀ = 10.9963, χ₀ = -0.0171 eV⁻¹, χ = -0.0170 eV⁻¹, U = 0.232 eV
Er (atom 56 and its equivalents): n₀ = 10.9946, χ₀ = -0.0152 eV⁻¹, χ = -0.0152 eV⁻¹, U = 0.278 eV
Er (atom 57 and its equivalents): n₀ = 10.9950, χ₀ = -0.0160 eV⁻¹, χ = -0.0160 eV⁻¹, U = 0.220 eV

Mean energy of the shell's filled levels (eV), polymorph S542, and the U at which r²SCAN+U meets HSE06: U in + (HSE06 − at U in) / (at U in + 1 − at U in)
element  measured from                       HSE06  at U in  at U in + 1  U (eV)
Er       the mean of the filled Br p levels  -4.04  -4.045   -4.61        3.9

U by element, polymorph S542. The U used comes from the state before the last search, as the mean over that element's sites, and the last column is how far it moves when recalculated in that search's lowest state
element  U used (eV)  from              change (eV)
Er       3.91         matched to HSE06  -0.01

Occupation-matrix control in r²SCAN+U, polymorph S542, Er with 11 electrons: 63 of 63 starts converged (its two orbital bases give 63 distinct high-spin fillings), and the lowest 10 are listed. Heights are counted from the state that the search began with, which lies below them all.

start                                                                        above lowest (eV an ion)  gap (eV)  moments (μB)
↑ z3 xz2 yz2 z(x2-y2) xyz x(x2-3y2) y(3x2-y2), ↓ xz2 yz2 z(x2-y2) xyz        0.0001                    2.24      Er |m| 2.99 to 3.00
↑ x3 y3 z3 x(y2-z2) y(z2-x2) z(x2-y2) xyz, ↓ z3 x(y2-z2) y(z2-x2) xyz        0.0001                    2.24      Er |m| 2.99 to 3.00
↑ x3 y3 z3 x(y2-z2) y(z2-x2) z(x2-y2) xyz, ↓ y3 x(y2-z2) z(x2-y2) xyz        0.0001                    2.24      Er |m| 2.99 to 3.00
↑ x3 y3 z3 x(y2-z2) y(z2-x2) z(x2-y2) xyz, ↓ y3 z3 y(z2-x2) z(x2-y2)         0.0001                    2.24      Er |m| 2.99 to 3.00
↑ z3 xz2 yz2 z(x2-y2) xyz x(x2-3y2) y(3x2-y2), ↓ z3 xz2 yz2 x(x2-3y2)        0.0001                    2.24      Er |m| 2.99 to 3.00
↑ z3 xz2 yz2 z(x2-y2) xyz x(x2-3y2) y(3x2-y2), ↓ z3 xz2 yz2 y(3x2-y2)        0.0001                    2.24      Er |m| 2.99 to 3.00
↑ z3 xz2 yz2 z(x2-y2) xyz x(x2-3y2) y(3x2-y2), ↓ z3 xz2 z(x2-y2) xyz         0.0002                    2.24      Er |m| 2.99 to 3.00
↑ z3 xz2 yz2 z(x2-y2) xyz x(x2-3y2) y(3x2-y2), ↓ yz2 z(x2-y2) xyz x(x2-3y2)  0.0324                    2.24      Er |m| 3.00 to 3.00
↑ z3 xz2 yz2 z(x2-y2) xyz x(x2-3y2) y(3x2-y2), ↓ z3 yz2 xyz x(x2-3y2)        0.0324                    2.24      Er |m| 3.00 to 3.00
↑ z3 xz2 yz2 z(x2-y2) xyz x(x2-3y2) y(3x2-y2), ↓ xz2 z(x2-y2) xyz y(3x2-y2)  0.0325                    2.24      Er |m| 3.00 to 3.00

The routes to the ground state at that U, polymorph S542. Each is named for its start, which the run is free to leave. The fillings tried have the nominal charge's count of electrons, or one within an electron of it. Where none of them beat the state that the search began with, an element's lowest filling is that state's
route                          E (eV)         gap (eV)  moments (μB)
lowest of all                  -226935.73752  2.237     Er +2.99,+3.00,+2.99,-3.00,+2.99,+2.99
each element's lowest filling  -226935.73718  2.237     Er +2.99,+3.00,+2.99,+3.00,+2.99,+2.99
Our code's search              -226931.91027  0.748     Er +1.02,-1.01,-2.99,+3.00,-2.99,+2.99
U-ramping                      not converged            none

Unlike fillings after relaxation of the cell and atoms in r²SCAN+U+D4, polymorph S542. The spin orders are calculated on filling 2
state      atoms  volume (Å³ an atom)  space group  E (eV)         gap (eV)  moments (μB)
filling 1  58     36.256               P1           -226940.56109  2.274     Er +3.00,+3.00,+2.99,+3.00,+3.00,+3.00
filling 2  58     36.26                P1           -226940.56138  2.273     Er +3.00,+3.00,+2.99,+3.00,+3.00,+3.00

The primitive cell to which the supercells and wavevectors below refer, and its spins, polymorph S542
a =   6.9511   0.0160   0.0006  (Å; length 6.951)
b =   2.7346  15.9621  -0.0585  (Å; length 16.195)
c =   2.1437   0.3028  18.9612  (Å; length 19.084)
element  fractional position   moment (μB)
Er       0.7586 0.1190 0.8525  +3.00
Er       0.2231 0.3625 0.3253  +3.00
Er       0.5209 0.6003 0.5710  +2.99
Er       0.2739 0.8891 0.0991  +3.00
Er       0.7623 0.9634 0.0122  +3.00
Er       0.0815 0.5160 0.4888  +3.00

Collinear spin orders in r²SCAN+U, polymorph S542, with the occupation matrices held (which in tests changed such energies by up to about a third): the lowest 14 of 37, each against parallel spins in its own supercell (rows of the matrix on the primitive cell)
supercell    spins         above parallel (meV a primitive cell)  gap (eV)
100/010/002  uuududdddudu  -0.834                                 2.27
100/011/002  uuuudddddduu  -0.834                                 2.27
100/011/002  uddududuudud  -0.833                                 2.27
100/010/001  uuuudd        -0.830                                 2.27
100/010/001  uddudu        -0.829                                 2.27
100/020/001  uuududdddudu  -0.829                                 2.27
100/020/001  uddduuduuudd  -0.829                                 2.27
100/010/001  uududu        -0.788                                 2.27
100/010/001  uduudd        -0.788                                 2.27
100/010/001  uddduu        -0.715                                 2.27
100/010/001  uuudud        -0.715                                 2.27
100/010/001  uudduu        -0.676                                 2.27
100/010/001  ududud        -0.673                                 2.27
200/010/001  uduudududdud  -0.619                                 2.23

The order that is called the lowest from here on, polymorph S542
uuuudd in 100/010/001
It lies 0.005 meV a primitive cell above uuududdddudu in 100/010/002, and is taken because a near-tie goes to the earlier supercell in a fixed list, and to parallel spins.

Heisenberg fit, E = −Σ J s·s′ over pairs of unit spins within 10.0 Å, polymorph S542: 37 orders, rms energy 0.551 meV, rms miss of an order that is left out 0.026 meV
pair   distance (Å)  pairs a cell  J (meV)         error (meV)
Er–Er  3.89–3.89     1             -0.054          0.004
Er–Er  3.97–3.98     2             -0.073          0.002
Er–Er  4.04–4.07     3             -0.088          0.002
Er–Er  6.85–6.87     3             -0.001          0.002
Er–Er  6.95–6.95     6             -0.001          0.001
Er–Er  7.08–7.08     1             -0.000          0.004
Er–Er  7.83–7.83     1             0.032           0.008
Er–Er  7.91–7.91     1             -0.002          0.009
Er–Er  8.02–8.02     1             not determined
Er–Er  8.19–8.19     1             not determined
Er–Er  8.85–8.85     1             0.000           0.003
Er–Er  8.98–8.98     1             0.003           0.003
Er–Er  9.35–9.35     1             -0.000          0.003
Er–Er  9.48–9.48     1             not determined
Er–Er  9.56–9.56     1             0.003           0.003
Er–Er  9.66–9.66     1             -0.000          0.003

Our DFT code, HSE06, polymorph S542, the lowest order, run in supercell 100/010/001
Crystal: 58 atoms, lattice volume = 2103.105 Å³
Magnetization: 6.0000 μB (280.0000 up, 274.0000 down)
Absolute magnetization: 18.1916 μB (∫|ρ↑−ρ↓|, with the PAW one-centre terms)
E sigma→0 (E₀):  -226477.769308 eV

Our DFT code, HSE06, polymorph S542, a rival (uddudu in 100/010/001), run in supercell 100/010/001
Crystal: 58 atoms, lattice volume = 2103.105 Å³
Magnetization: 0.0000 μB (277.0000 up, 277.0000 down)
Absolute magnetization: 18.1914 μB (∫|ρ↑−ρ↓|, with the PAW one-centre terms)
E sigma→0 (E₀):  -226477.769315 eV

That rival above the lowest order, polymorph S542. It is the closest among the orders that fit one supercell with the lowest, kept their moments before the hybrid and differ from it in the fitted pairs' alignments. The hybrid's difference is rounded to a hundredth of a meV
functional  meV a primitive cell
r²SCAN+U    0.001
HSE06       -0.010
other orders that lie below that rival in r²SCAN+U and weren't run in HSE06: 3, the nearest within 0.003 meV of the lowest

Classical Monte Carlo on the fitted couplings, without anisotropy, polymorph S542. Those that aren't determined keep the damped fit's own values. The order parameter m is the root of the spins' share in their strongest wavevector, and the other columns are the largest cell's. χ is from the net moment's mean square with nothing subtracted, so in a cell with a net moment it grows with the cell
T (K)   m, 384 spins  m, 1152 spins  m, 3456 spins  C (k_B a spin)  χ (μB/T a spin)  net moment / saturation  wavevector
0.0232  0.668         0.595          0.499          1.06            160              0.023                    0 0 0.167
0.0309  0.589         0.611          0.470          0.96            103              0.021                    0 0 0.333
0.041   0.494         0.390          0.402          0.90            79.9             0.021                    0 0 0.167
0.0543  0.452         0.430          0.317          0.98            68.9             0.021                    0 0 0.333
0.0721  0.482         0.373          0.266          1.07            15.6             0.012                    0 0 0.167
0.0957  0.427         0.322          0.210          1.03            12.7             0.012                    0 0.167 0.333

Peaks in that Monte Carlo, polymorph S542
spins  peak of m's variance (K)  maximum of smoothed C (K)  its height (k_B a spin)
384    0.04                      0.0355                     1.21
1152   0.05                      0.0543                     1.08
3456   0.05                      0.0583                     1.15
peak of m's variance for 8 sets of couplings drawn from the fit's errors, each cooled through half as many temperatures, 384 spins (K): 0.07, 0.08, 0.08, 0.06, 0.04, 0.03, 0.09, 0.03
their standard deviation (K): 0.02
m at the lowest temperature (0.0232 K), from the smallest cell to the largest: 0.668, 0.595, 0.499
the largest cell's strongest wavevector at the 11 temperatures below the peak: 0 0 0.167 at 8; 0 0 0.333 at 3
its highest m there: 0.513, too low to establish an order with one wavevector

The lowest order after its own relaxation in r²SCAN+U+D4, polymorph S542
state         atoms  volume (Å³ an atom)  space group  E (eV)         gap (eV)  moments (μB)
lowest order  58     36.26                P1           -226940.56223  2.273     Er +3.00,+3.00,+2.99,+3.00,-3.00,-3.00



Our DFT code, the run with spin–orbit coupling, polymorph S542. Fully relativistic potentials give this energy a zero of its own.
r²SCAN+U gives a shell that isn't half full too little orbital moment, in an f shell by several times, so its orbital and total moments here are unreliable
Magnetization: |M| = 5.9023 μB,  M = (+5.9023, +0.0002, +0.0001) μB
E sigma→0 (E₀):  -226608.227158 eV
--- Hubbard shell moments (per corrected site; Tr N in electrons; μ in μ_B) ---
  shell 0 (Er): Tr N=10.9956  μ_S=(+2.9055, -0.0000, -0.0001)  μ_L=(+0.9743, +0.0004, -0.0027)  μ=(+3.8798, +0.0004, -0.0028)
  shell 1 (Er): Tr N=10.9949  μ_S=(+2.9061, +0.0001, -0.0001)  μ_L=(+0.9733, +0.0025, -0.0006)  μ=(+3.8794, +0.0025, -0.0007)
  shell 2 (Er): Tr N=10.9954  μ_S=(+2.9051, -0.0000, +0.0000)  μ_L=(+0.9796, -0.0001, -0.0008)  μ=(+3.8847, -0.0001, -0.0008)
  shell 3 (Er): Tr N=10.9961  μ_S=(+2.9049, -0.0000, +0.0000)  μ_L=(+0.9800, -0.0005, -0.0000)  μ=(+3.8849, -0.0005, -0.0000)
  shell 4 (Er): Tr N=10.9945  μ_S=(-2.9064, +0.0000, -0.0000)  μ_L=(-0.9803, -0.0001, +0.0009)  μ=(-3.8868, -0.0000, +0.0009)
  (the other shells' lines are left out)

Our DFT code, high-frequency dielectric tensor by linear response in HSE06, polymorph S542, and the hybrid's share of exact exchange
  3.574    0.012    0.068
  0.012    3.230    0.013
  0.068    0.013    3.434
3 / trace = 3 / 10.238 = 0.293
Our DFT code warned that the k-mesh looks too coarse for this response.

On the structure relaxed in r2SCAN+EpsX+D4, polymorph S542 (58 atoms, P1, 35.801 Å³ an atom). The gaps are between the points of a coarse k-mesh, and so are upper limits
method and order                E (eV)         gap (eV)  net moment (μB)  moments (μB)
r2SCAN+EpsX+D4, lowest order    -226889.96638  4.038     6.0              Er +3.00,+3.00,+3.00,+3.01,-3.00,-3.00
r2SCAN+EpsX+D4, parallel spins  -226889.96579  4.038     18.0             Er +3.00,+3.00,+3.00,+3.01,+3.00,+3.00
HSE06+D4, lowest order          -226489.26633  2.96      6.0              Er +2.99,+2.99,+2.99,+2.99,-2.99,-2.99

The lowest order's own cell after that relaxation, and its moments over 0.3 μB, polymorph S542
a =   6.9370   0.0156  -0.0080  (Å; length 6.937)
b =   2.7286  15.8353  -0.0556  (Å; length 16.069)
c =   2.1158   0.3076  18.9065  (Å; length 19.027)
element  fractional position   moment (μB)
Er       0.7571 0.1209 0.8525  +3.00
Er       0.2222 0.3599 0.3249  +3.00
Er       0.5221 0.6028 0.5708  +3.00
Er       0.2755 0.8865 0.0998  +3.00
Er       0.7626 0.9629 0.0120  -3.00
Er       0.0835 0.5159 0.4881  -3.00

### Limits

An order is the lowest only among the collinear ones that were tried, and on the one state of the open shells that they started from. Any temperature is for classical spins with fitted couplings. For an open f shell that isn't half filled, those leave out the shell's large anisotropy, and the temperature is no prediction.

## Charges and bonding of KEr3Te3Br18Cl4 in polymorph S542

It is one ordered structure, in space group P1.

Bader's analysis divides space at the surfaces across which the electron density has no gradient, so that each nucleus has a basin. The basins were found in the density of all electrons, rebuilt from the projector-augmented waves, with the weights of Yu and Trinkle in critic2. The smooth valence density was then added up in them, since a grid can't resolve the cusps at the nuclei.

The cell has 58 atoms, and these vectors in Å, which fix the axes x, y and z and all fractional coordinates: a₁ = (6.8860, 0.0144, 0.0033); a₂ = (2.6265, 15.8175, -0.0132); a₃ = (2.3333, 0.4059, 18.7128). The 4f electrons of Er are kept in the core, so their levels, moments and transitions are left out. The density is that of r²SCAN+rVV10 in VASP at 600 eV, on a 3×1×1 mesh of k-points, and is tabulated on a grid of 100×240×270 points.

```
       N       E                     dE             d eps       ncg     rms          rms(c)
DAV:   1    -0.960637165667E+03   -0.96064E+03   -0.90939E+00  1696   0.104E+01    0.386E+00
DAV:   2    -0.960604302240E+03    0.32863E-01   -0.77396E-01  2080   0.458E+00    0.706E+00
DAV:   3    -0.960617624829E+03   -0.13323E-01   -0.83476E-02  2112   0.104E+00    0.711E+00
DAV:   4    -0.960616409099E+03    0.12157E-02   -0.92130E-03  2112   0.484E-01    0.705E+00
DAV:   5    -0.960590461259E+03    0.25948E-01   -0.18861E-01  1576   0.102E+00    0.808E+00
DAV:   6    -0.960600743498E+03   -0.10282E-01   -0.84553E-02  1928   0.732E-01    0.748E+00
DAV:   7    -0.960596902654E+03    0.38408E-02   -0.18006E-02  2016   0.466E-01    0.540E+00
DAV:   8    -0.960597893563E+03   -0.99091E-03   -0.14080E-02  1952   0.247E-01    0.365E+00
DAV:   9    -0.960599161982E+03   -0.12684E-02   -0.96362E-03  2072   0.244E-01    0.182E+00
DAV:  10    -0.960599925033E+03   -0.76305E-03   -0.62242E-03  2096   0.197E-01    0.968E-01
DAV:  11    -0.960599991017E+03   -0.65984E-04   -0.63538E-04  1888   0.820E-02    0.101E+00
DAV:  12    -0.960600186348E+03   -0.19533E-03   -0.20443E-05   864   0.367E-02    0.963E-01
DAV:  13    -0.960600538745E+03   -0.35240E-03   -0.17416E-03  1696   0.112E-01    0.339E-01
DAV:  14    -0.960600586659E+03   -0.47914E-04   -0.54257E-04  1952   0.616E-02    0.284E-01
DAV:  15    -0.960600595337E+03   -0.86779E-05   -0.10351E-05   768   0.300E-02
   1 F= -.96060060E+03 E0= -.96060060E+03  d E =-.177502E-16
```

This is critic2's table, with the atoms in order of atomic number. Volumes are in bohr³, each of 0.14818 Å³. The last column has the valence electrons in each basin, and the columns cp, ncp and mult, which label the sites, aren't used. Nor are Pop and Lap, the sums of the whole density and its Laplacian, which the cusps spoil.

```
* Integrated atomic properties
# Integrable properties 1 to 4
# Id   cp   ncp   Name  Z   mult     Volume            Pop             Lap          electrons
  1    1    1      Cl   17  --   2.27651419E+02  1.72009973E+01 -1.49701291E-01  7.71493260E+00
  2    2    2      Cl   17  --   2.33269548E+02  1.73403028E+01 -4.81213206E-01  7.71326138E+00
  3    3    3      Cl   17  --   2.36534287E+02  1.99023212E+01 -3.41060569E-01  7.69775142E+00
  4    4    4      Cl   17  --   2.20922114E+02  1.75665369E+01  7.78206784E-01  7.69584850E+00
  5    5    5      Cl   17  --   2.21474437E+02  1.74358544E+01  4.41236592E-02  7.69841301E+00
  6    6    6      Cl   17  --   2.66515291E+02  1.76360736E+01 -1.74215441E-01  7.68087864E+00
  7    7    7      Cl   17  --   2.69820398E+02  1.78063775E+01  1.26469213E+00  7.68766466E+00
  8    8    8      Cl   17  --   2.13806373E+02  1.73938456E+01  1.19413997E+00  7.68903587E+00
  9    9    9      K    19  --   1.54884716E+02  1.80972727E+01 -4.19478130E-01  8.13597463E+00
  10   10   10     K    19  --   1.49361072E+02  1.79302507E+01  4.46827546E-02  8.13927094E+00
  11   11   11     Br   35  --   2.70942747E+02  3.38315508E+01 -5.33214137E-01  7.34344783E+00
  12   12   12     Br   35  --   2.75329659E+02  3.39777957E+01  2.02839213E-01  7.26367112E+00
  13   13   13     Br   35  --   2.49848801E+02  3.39738226E+01 -1.43150291E-01  7.26268506E+00
  14   14   14     Br   35  --   2.88608610E+02  3.41338236E+01 -1.08722444E-01  7.35051904E+00
  15   15   15     Br   35  --   2.71385584E+02  3.42717628E+01 -9.24133982E-01  7.55430448E+00
  16   16   16     Br   35  --   2.71433667E+02  3.40034685E+01 -2.09675995E-02  7.55405883E+00
  17   17   17     Br   35  --   2.97372218E+02  3.41414004E+01 -5.83613832E-01  7.65933693E+00
  18   18   18     Br   35  --   2.70430504E+02  4.42583030E+01  1.48157625E+00  7.65528173E+00
  19   19   19     Br   35  --   2.76833752E+02  3.43730784E+01  5.37410855E-01  7.64401409E+00
  20   20   20     Br   35  --   2.83823787E+02  3.41919434E+01  1.54094491E+00  7.64051603E+00
  21   21   21     Br   35  --   2.42323336E+02  3.46814139E+01  6.28328436E-01  7.35571403E+00
  22   22   22     Br   35  --   2.59552124E+02  3.40205222E+01  2.75449492E-01  7.35053538E+00
  23   23   23     Br   35  --   3.09184366E+02  3.41597976E+01  2.39299830E-01  7.30906557E+00
  24   24   24     Br   35  --   3.12970603E+02  3.52475882E+01  5.62433214E-01  7.31113056E+00
  25   25   25     Br   35  --   2.67475877E+02  3.77375858E+01 -7.03559100E-01  7.31678326E+00
  26   26   26     Br   35  --   2.87047282E+02  4.40541913E+01 -4.71917053E-01  7.47643267E+00
  27   27   27     Br   35  --   2.89575606E+02  3.41716749E+01  1.68389888E-01  7.48069172E+00
  28   28   28     Br   35  --   3.09675658E+02  3.57930041E+01 -1.96102151E-01  7.30741356E+00
  29   29   29     Br   35  --   2.52293300E+02  3.44538852E+01  4.10583366E-01  7.55910687E+00
  30   30   30     Br   35  --   2.56000894E+02  3.41859784E+01 -6.70146225E-01  7.55806393E+00
  31   31   31     Br   35  --   2.92862342E+02  3.38725468E+01  9.81704002E-02  7.46638162E+00
  32   32   32     Br   35  --   3.02661630E+02  3.39153818E+01 -1.23130684E-01  7.45250765E+00
  33   33   33     Br   35  --   2.72791187E+02  3.40315875E+01  2.49374552E-02  7.29775808E+00
  34   34   34     Br   35  --   2.65302675E+02  3.37097066E+01 -3.21466250E-02  7.29465412E+00
  35   35   35     Br   35  --   3.01191935E+02  3.38518892E+01  4.63439914E-01  7.46100713E+00
  36   36   36     Br   35  --   2.62659600E+02  3.44132174E+01  9.42769572E-01  7.45344302E+00
  37   37   37     Br   35  --   2.76392068E+02  3.50428620E+01 -1.17403279E+00  7.60025879E+00
  38   38   38     Br   35  --   2.80978553E+02  4.01206594E+01 -1.68018147E-01  7.57209994E+00
  39   39   39     Br   35  --   2.73006586E+02  3.41321263E+01  2.19497051E-01  7.55773818E+00
  40   40   40     Br   35  --   2.87020748E+02  3.43053597E+01 -3.69979916E-01  7.56373152E+00
  41   41   41     Br   35  --   2.78021716E+02  3.43935354E+01  4.63428759E-01  7.65396547E+00
  42   42   42     Br   35  --   2.73773189E+02  3.40109607E+01 -9.43179745E-01  7.52347422E+00
  43   43   43     Br   35  --   2.75370810E+02  4.08098210E+01  5.11594872E-01  7.50609051E+00
  44   44   44     Br   35  --   3.01104812E+02  3.39372622E+01  2.02001039E-01  7.30398610E+00
  45   45   45     Br   35  --   2.86521166E+02  4.24624560E+01 -3.02997366E-01  7.29215991E+00
  46   46   46     Br   35  --   2.85971211E+02  3.40688998E+01 -2.39668255E+00  7.65542937E+00
  47   47   47     Te   52  --   1.35582845E+02  4.91837332E+01 -7.30419597E-02  4.58659517E+00
  48   48   48     Te   52  --   1.35453124E+02  4.86094089E+01  4.59830673E-01  4.58286461E+00
  49   49   49     Te   52  --   1.49692448E+02  4.90073476E+01 -2.32445455E-01  4.56474311E+00
  50   50   50     Te   52  --   1.48376629E+02  4.90353419E+01 -5.64333055E-01  4.56990736E+00
  51   51   51     Te   52  --   1.54829482E+02  4.88793795E+01  1.74973092E-01  4.58452326E+00
  52   52   52     Te   52  --   1.65781911E+02  4.84293030E+01  3.68267107E-01  4.58926042E+00
  53   53   53     Er   68  --   1.02211118E+02  6.29793552E+01  2.20785062E-01  7.04004044E+00
  54   54   54     Er   68  --   1.02056821E+02  6.79346227E+01 -5.28636495E-02  7.03694439E+00
  55   55   55     Er   68  --   1.01857388E+02  6.32211368E+01  8.42167252E-01  6.99324569E+00
  56   56   56     Er   68  --   1.00630797E+02  6.18842853E+01  4.62742531E-01  6.99950244E+00
  57   57   57     Er   68  --   1.00276764E+02  6.64036151E+01 -2.57490435E-01  6.99608075E+00
  58   58   58     Er   68  --   1.00318611E+02  6.41165591E+01 -2.21616770E+00  6.99580230E+00
------------------------------------------------------------------------------------------------
  Sum                            1.37490462E+04  2.13473478E+03 -3.20978799E-11  4.16000000E+02
```

critic2 took 27.9 s, reading the grids included, with 16 threads (AMD EPYC).

The basins hold 416.000 of the cell's 416 valence electrons, and fill 2037.40 of its 2037.40 Å³. An atom's charge is the valence count that the calculation gives it, less the electrons N in its basin. Its radius is that of a sphere of the basin's volume.

| Site | Atoms | Fractional position | Valence | N | Charge (e) | Volume (Å³) | Radius (Å) |
| --- | --- | --- | --- | --- | --- | --- | --- |
| K1 | 1 | 0.329 0.518 0.825 | 9 | 8.136 | +0.864 | 22.95 | 1.76 |
| K2 | 1 | 0.989 0.012 0.350 | 9 | 8.139 | +0.861 | 22.13 | 1.74 |
| Er1 | 1 | 0.768 0.123 0.851 | 9 | 7.040 | +1.960 | 15.15 | 1.53 |
| Er2 | 1 | 0.223 0.362 0.326 | 9 | 7.037 | +1.963 | 15.12 | 1.53 |
| Er3 | 1 | 0.514 0.604 0.569 | 9 | 6.993 | +2.007 | 15.09 | 1.53 |
| Er4 | 1 | 0.265 0.890 0.103 | 9 | 7.000 | +2.000 | 14.91 | 1.53 |
| Er5 | 1 | 0.760 0.963 0.014 | 9 | 6.996 | +2.004 | 14.86 | 1.53 |
| Er6 | 1 | 0.077 0.516 0.488 | 9 | 6.996 | +2.004 | 14.87 | 1.53 |
| Te1 | 1 | 0.260 0.217 0.757 | 6 | 4.587 | +1.413 | 20.09 | 1.69 |
| Te2 | 1 | 0.785 0.279 0.227 | 6 | 4.583 | +1.417 | 20.07 | 1.69 |
| Te3 | 1 | 0.868 0.723 0.738 | 6 | 4.565 | +1.435 | 22.18 | 1.74 |
| Te4 | 1 | 0.684 0.805 0.281 | 6 | 4.570 | +1.430 | 21.99 | 1.74 |
| Te5 | 1 | 0.448 0.980 0.494 | 6 | 4.585 | +1.415 | 22.94 | 1.76 |
| Te6 | 1 | 0.763 0.547 0.969 | 6 | 4.589 | +1.411 | 24.57 | 1.80 |
| Br1 | 1 | 0.695 0.134 0.214 | 7 | 7.343 | -0.343 | 40.15 | 2.12 |
| Br2 | 1 | 0.540 0.794 0.794 | 7 | 7.264 | -0.264 | 40.80 | 2.14 |
| Br3 | 1 | 0.405 0.745 0.348 | 7 | 7.263 | -0.263 | 37.02 | 2.07 |
| Br4 | 1 | 0.067 0.365 0.745 | 7 | 7.351 | -0.351 | 42.77 | 2.17 |
| Br5 | 1 | 0.490 0.052 0.794 | 7 | 7.554 | -0.554 | 40.22 | 2.13 |
| Br6 | 1 | 0.896 0.439 0.265 | 7 | 7.554 | -0.554 | 40.22 | 2.13 |
| Br7 | 1 | 0.408 0.444 0.550 | 7 | 7.659 | -0.659 | 44.07 | 2.19 |
| Br8 | 1 | 0.051 0.041 0.059 | 7 | 7.655 | -0.655 | 40.07 | 2.12 |
| Br9 | 1 | 0.961 0.964 0.876 | 7 | 7.644 | -0.644 | 41.02 | 2.14 |
| Br10 | 1 | 0.294 0.519 0.352 | 7 | 7.641 | -0.641 | 42.06 | 2.16 |
| Br11 | 1 | 0.847 0.816 0.396 | 7 | 7.356 | -0.356 | 35.91 | 2.05 |
| Br12 | 1 | 0.035 0.724 0.852 | 7 | 7.351 | -0.351 | 38.46 | 2.09 |
| Br13 | 1 | 0.965 0.287 0.103 | 7 | 7.309 | -0.309 | 45.82 | 2.22 |
| Br14 | 1 | 0.451 0.217 0.634 | 7 | 7.311 | -0.311 | 46.38 | 2.23 |
| Br15 | 1 | 0.413 0.975 0.629 | 7 | 7.317 | -0.317 | 39.64 | 2.12 |
| Br16 | 1 | 0.730 0.076 0.496 | 7 | 7.476 | -0.476 | 42.54 | 2.17 |
| Br17 | 1 | 0.115 0.447 0.967 | 7 | 7.481 | -0.481 | 42.91 | 2.17 |
| Br18 | 1 | 0.730 0.540 0.103 | 7 | 7.307 | -0.307 | 45.89 | 2.22 |
| Br19 | 1 | 0.789 0.556 0.806 | 7 | 7.559 | -0.559 | 37.39 | 2.07 |
| Br20 | 1 | 0.482 0.980 0.331 | 7 | 7.558 | -0.558 | 37.94 | 2.08 |
| Br21 | 1 | 0.975 0.136 0.713 | 7 | 7.466 | -0.466 | 43.40 | 2.18 |
| Br22 | 1 | 0.437 0.364 0.187 | 7 | 7.452 | -0.452 | 44.85 | 2.20 |
| Br23 | 1 | 0.215 0.116 0.481 | 7 | 7.298 | -0.298 | 40.42 | 2.13 |
| Br24 | 1 | 0.627 0.414 0.954 | 7 | 7.295 | -0.295 | 39.31 | 2.11 |
| Br25 | 1 | 0.405 0.640 0.969 | 7 | 7.461 | -0.461 | 44.63 | 2.20 |
| Br26 | 1 | 0.155 0.892 0.496 | 7 | 7.453 | -0.453 | 38.92 | 2.10 |
| Br27 | 1 | 0.668 0.743 0.597 | 7 | 7.600 | -0.600 | 40.96 | 2.14 |
| Br28 | 1 | 0.501 0.755 0.155 | 7 | 7.572 | -0.572 | 41.64 | 2.15 |
| Br29 | 1 | 0.036 0.206 0.901 | 7 | 7.558 | -0.558 | 40.46 | 2.13 |
| Br30 | 1 | 0.563 0.280 0.373 | 7 | 7.564 | -0.564 | 42.53 | 2.17 |
| Br31 | 1 | 0.848 0.507 0.618 | 7 | 7.654 | -0.654 | 41.20 | 2.14 |
| Br32 | 1 | 0.124 0.206 0.290 | 7 | 7.524 | -0.524 | 40.57 | 2.13 |
| Br33 | 1 | 0.541 0.283 0.822 | 7 | 7.506 | -0.506 | 40.81 | 2.14 |
| Br34 | 1 | 0.917 0.669 0.252 | 7 | 7.304 | -0.304 | 44.62 | 2.20 |
| Br35 | 1 | 0.000 0.853 0.689 | 7 | 7.292 | -0.292 | 42.46 | 2.16 |
| Br36 | 1 | 0.995 0.811 0.043 | 7 | 7.655 | -0.655 | 42.38 | 2.16 |
| Cl1 | 1 | 0.032 0.902 0.220 | 7 | 7.715 | -0.715 | 33.73 | 2.00 |
| Cl2 | 1 | 0.287 0.618 0.688 | 7 | 7.713 | -0.713 | 34.57 | 2.02 |
| Cl3 | 1 | 0.491 0.884 0.977 | 7 | 7.698 | -0.698 | 35.05 | 2.03 |
| Cl4 | 1 | 0.531 0.979 0.135 | 7 | 7.696 | -0.696 | 32.74 | 1.98 |
| Cl5 | 1 | 0.744 0.589 0.445 | 7 | 7.698 | -0.698 | 32.82 | 1.99 |
| Cl6 | 1 | 0.581 0.114 0.978 | 7 | 7.681 | -0.681 | 39.49 | 2.11 |
| Cl7 | 1 | 0.030 0.364 0.453 | 7 | 7.688 | -0.688 | 39.98 | 2.12 |
| Cl8 | 1 | 0.198 0.659 0.506 | 7 | 7.689 | -0.689 | 31.68 | 1.96 |

For an error bar the charges were found again in r²SCAN with lighter settings: 500 eV, a 2×1×1 mesh, a grid of 90×192×240 points and no rVV10.

```
* Integrated atomic properties
# Integrable properties 1 to 4
# Id   cp   ncp   Name  Z   mult     Volume            Pop             Lap          electrons
  1    1    1      Cl   17  --   2.28285920E+02  1.88598259E+01  4.12605420E-01  7.71567537E+00
  2    2    2      Cl   17  --   2.34065094E+02  1.74071882E+01 -2.55194163E-01  7.71426380E+00
  3    3    3      Cl   17  --   2.36956213E+02  1.71134951E+01 -2.28039439E-01  7.69736026E+00
  4    4    4      Cl   17  --   2.21319408E+02  1.75200735E+01  1.84800911E+00  7.69519494E+00
  5    5    5      Cl   17  --   2.21836873E+02  1.92314257E+01 -8.35945439E-02  7.69804199E+00
  6    6    6      Cl   17  --   2.66944489E+02  1.79033685E+01 -7.97909715E-02  7.68005561E+00
  7    7    7      Cl   17  --   2.69443983E+02  1.72434866E+01  2.59823384E+00  7.68615871E+00
  8    8    8      Cl   17  --   2.13378633E+02  1.70343915E+01  5.75037697E+00  7.68698587E+00
  9    9    9      K    19  --   1.54976906E+02  1.73666638E+01  3.59348817E-01  8.13421267E+00
  10   10   10     K    19  --   1.49478035E+02  1.83387002E+01 -6.16558655E-01  8.13718420E+00
  11   11   11     Br   35  --   2.69439293E+02  3.38162843E+01  1.08783893E-01  7.33798046E+00
  12   12   12     Br   35  --   2.75425437E+02  3.36083441E+01  2.92180574E-02  7.26045624E+00
  13   13   13     Br   35  --   2.49976205E+02  3.36694200E+01 -9.76508132E-02  7.25942668E+00
  14   14   14     Br   35  --   2.87015853E+02  4.00401132E+01 -6.46297628E-01  7.34539180E+00
  15   15   15     Br   35  --   2.71100338E+02  3.43877590E+01 -3.03429216E-02  7.55368204E+00
  16   16   16     Br   35  --   2.70945263E+02  3.40019535E+01 -2.30005610E-01  7.55314775E+00
  17   17   17     Br   35  --   2.96770231E+02  3.47570903E+01  4.48307272E-02  7.65869294E+00
  18   18   18     Br   35  --   2.70096774E+02  3.49102104E+01  3.85724205E-01  7.65505562E+00
  19   19   19     Br   35  --   2.76459833E+02  3.44868096E+01 -2.86527211E-01  7.64371530E+00
  20   20   20     Br   35  --   2.83299971E+02  3.40141066E+01  1.73078539E-01  7.64025341E+00
  21   21   21     Br   35  --   2.42471548E+02  3.45178449E+01 -2.84743235E-02  7.35426760E+00
  22   22   22     Br   35  --   2.59442775E+02  3.41912828E+01  7.60530880E-01  7.34850227E+00
  23   23   23     Br   35  --   3.08984548E+02  3.46268535E+01  3.13251328E-01  7.30710306E+00
  24   24   24     Br   35  --   3.12644811E+02  3.38079305E+01  1.00496294E+00  7.30901984E+00
  25   25   25     Br   35  --   2.67100435E+02  4.03954557E+01 -2.27368754E+00  7.31428054E+00
  26   26   26     Br   35  --   2.87798786E+02  3.39511332E+01 -5.18432771E-02  7.47708361E+00
  27   27   27     Br   35  --   2.90299642E+02  3.58355787E+01  8.93563307E-01  7.48207581E+00
  28   28   28     Br   35  --   3.08870021E+02  3.38226927E+01 -1.11801028E-01  7.30478455E+00
  29   29   29     Br   35  --   2.52218850E+02  3.40091336E+01 -5.07508747E-02  7.55947992E+00
  30   30   30     Br   35  --   2.56032771E+02  3.39855062E+01 -2.26472276E-01  7.55900562E+00
  31   31   31     Br   35  --   2.93846039E+02  3.93073043E+01 -5.75486108E-01  7.46697073E+00
  32   32   32     Br   35  --   3.04092855E+02  3.57052350E+01  4.22653137E-02  7.45325549E+00
  33   33   33     Br   35  --   2.72456028E+02  3.36606282E+01  2.62852768E-01  7.29433052E+00
  34   34   34     Br   35  --   2.64976398E+02  3.37054492E+01  1.42548331E-01  7.29040170E+00
  35   35   35     Br   35  --   3.00422679E+02  3.38666648E+01  1.36158360E-01  7.45987072E+00
  36   36   36     Br   35  --   2.62174006E+02  4.01015151E+01 -1.56228332E-01  7.45156666E+00
  37   37   37     Br   35  --   2.75988876E+02  3.46386768E+01 -7.08919582E-01  7.60015177E+00
  38   38   38     Br   35  --   2.81090675E+02  4.65329514E+01 -1.34584848E+00  7.57235231E+00
  39   39   39     Br   35  --   2.72998207E+02  3.41843458E+01 -1.45666117E-01  7.55843959E+00
  40   40   40     Br   35  --   2.87208220E+02  3.39769953E+01  1.15049014E-01  7.56463219E+00
  41   41   41     Br   35  --   2.79082695E+02  3.41099601E+01 -3.69928754E-01  7.65489478E+00
  42   42   42     Br   35  --   2.73472636E+02  3.38805211E+01  5.89837800E-02  7.52276828E+00
  43   43   43     Br   35  --   2.74869881E+02  3.45127029E+01  1.31059759E-01  7.50502166E+00
  44   44   44     Br   35  --   3.00417244E+02  3.36369843E+01  2.42775294E-03  7.29962587E+00
  45   45   45     Br   35  --   2.86306241E+02  3.47584283E+01 -6.94310550E-01  7.28765882E+00
  46   46   46     Br   35  --   2.86067695E+02  3.40706927E+01 -1.32240646E-01  7.65499761E+00
  47   47   47     Te   52  --   1.35847485E+02  4.77022313E+01  6.05591142E-01  4.59350045E+00
  48   48   48     Te   52  --   1.35815365E+02  4.70879123E+01 -4.77316683E-02  4.59013590E+00
  49   49   49     Te   52  --   1.49934800E+02  6.53815827E+01 -1.32336982E+00  4.57397381E+00
  50   50   50     Te   52  --   1.48470253E+02  4.68265835E+01  1.33059040E-01  4.57841578E+00
  51   51   51     Te   52  --   1.55089449E+02  4.85472976E+01  3.22692251E+00  4.59246717E+00
  52   52   52     Te   52  --   1.66197421E+02  4.87944747E+01  1.62270109E-01  4.59661225E+00
  53   53   53     Er   68  --   1.02298432E+02  6.33317911E+01  5.81371465E-01  7.04030892E+00
  54   54   54     Er   68  --   1.02267115E+02  6.17791435E+01  5.61847835E-02  7.03784310E+00
  55   55   55     Er   68  --   1.02290882E+02  6.41992455E+01  1.00617547E-01  6.99482218E+00
  56   56   56     Er   68  --   1.01123856E+02  6.58620414E+01 -5.96325722E-01  7.00172252E+00
  57   57   57     Er   68  --   1.00482941E+02  6.27662835E+01 -2.60318748E-01  6.99709430E+00
  58   58   58     Er   68  --   1.00678884E+02  8.29405578E+01 -8.78647390E+00  6.99762440E+00
------------------------------------------------------------------------------------------------
  Sum                            1.37490462E+04  2.15072232E+03 -4.27569091E-12  4.15999998E+02
```

critic2 took 17.6 s, reading the grids included, with 16 threads (AMD EPYC).

Then they were found with those settings in the hybrid HSE06.

```
       N       E                     dE             d eps       ncg     rms          rms(c)
DAV:   1    -0.234223485342E+03   -0.23422E+03   -0.59996E+00  1264   0.781E+00    0.275E+00
DAV:   2    -0.234314170529E+03   -0.90685E-01   -0.71163E-01  1880   0.405E+00    0.258E+00
DAV:   3    -0.234306807590E+03    0.73629E-02   -0.51930E-02  1872   0.879E-01    0.204E+00
DAV:   4    -0.234299162666E+03    0.76449E-02   -0.78678E-03  1056   0.490E-01    0.159E+00
DAV:   5    -0.234296880961E+03    0.22817E-02   -0.18553E-02  1168   0.391E-01    0.119E+00
DAV:   6    -0.234296024510E+03    0.85645E-03   -0.24136E-03   736   0.358E-01    0.910E-01
DAV:   7    -0.234295681753E+03    0.34276E-03   -0.37608E-03   720   0.307E-01    0.703E-01
DAV:   8    -0.234295530161E+03    0.15159E-03   -0.13823E-03   552   0.359E-01    0.528E-01
DAV:   9    -0.234295494795E+03    0.35366E-04   -0.14379E-03   528   0.280E-01    0.414E-01
DAV:  10    -0.234295537982E+03   -0.43187E-04   -0.13140E-03   504   0.350E-01    0.302E-01
DAV:  11    -0.234295615212E+03   -0.77230E-04   -0.12655E-03   504   0.277E-01    0.245E-01
DAV:  12    -0.234295707533E+03   -0.92321E-04   -0.11190E-03   504   0.324E-01    0.173E-01
DAV:  13    -0.234295798557E+03   -0.91024E-04   -0.10137E-03   504   0.258E-01    0.147E-01
DAV:  14    -0.234295883406E+03   -0.84849E-04   -0.87268E-04   504   0.288E-01
   1 F= -.23429588E+03 E0= -.23429588E+03  d E =-.497918E-31
```

```
* Integrated atomic properties
# Integrable properties 1 to 4
# Id   cp   ncp   Name  Z   mult     Volume            Pop             Lap          electrons
  1    1    1      Cl   17  --   2.28302832E+02  1.88689072E+01  4.16740406E-01  7.72369361E+00
  2    2    2      Cl   17  --   2.34000046E+02  1.74161125E+01 -2.79962853E-01  7.72223808E+00
  3    3    3      Cl   17  --   2.36860749E+02  1.71173803E+01 -2.52457421E-01  7.70127564E+00
  4    4    4      Cl   17  --   2.21204701E+02  1.75246902E+01  1.73283817E+00  7.69929593E+00
  5    5    5      Cl   17  --   2.21677093E+02  1.92352207E+01 -8.67130818E-02  7.70174730E+00
  6    6    6      Cl   17  --   2.67264098E+02  1.79076668E+01 -7.56310344E-02  7.68467674E+00
  7    7    7      Cl   17  --   2.69767331E+02  1.72478336E+01  2.60907927E+00  7.69078538E+00
  8    8    8      Cl   17  --   2.13296400E+02  1.70391712E+01  5.61634227E+00  7.69163245E+00
  9    9    9      K    19  --   1.55258282E+02  1.73678556E+01  3.20647755E-01  8.13442353E+00
  10   10   10     K    19  --   1.49653421E+02  1.83397608E+01 -6.61006773E-01  8.13725428E+00
  11   11   11     Br   35  --   2.69179317E+02  3.38164491E+01  1.02613602E-01  7.33803538E+00
  12   12   12     Br   35  --   2.75393983E+02  3.36066790E+01  5.61098332E-02  7.25917086E+00
  13   13   13     Br   35  --   2.49825153E+02  3.36672808E+01 -7.18598522E-02  7.25716780E+00
  14   14   14     Br   35  --   2.86735720E+02  4.00400620E+01 -5.79368793E-01  7.34530810E+00
  15   15   15     Br   35  --   2.71639446E+02  3.44024286E+01 -4.04144855E-02  7.56878007E+00
  16   16   16     Br   35  --   2.71388713E+02  3.40169844E+01 -1.99546599E-01  7.56837748E+00
  17   17   17     Br   35  --   2.96574027E+02  3.47596804E+01  4.10514148E-03  7.66080366E+00
  18   18   18     Br   35  --   2.70005509E+02  3.49126091E+01  3.84299137E-01  7.65690017E+00
  19   19   19     Br   35  --   2.76533234E+02  3.44900948E+01 -2.23910428E-01  7.64721110E+00
  20   20   20     Br   35  --   2.83489687E+02  3.40177002E+01  1.17587382E-01  7.64394572E+00
  21   21   21     Br   35  --   2.42574024E+02  3.45204114E+01  1.31758342E-02  7.35624694E+00
  22   22   22     Br   35  --   2.59423323E+02  3.41915296E+01  9.12474047E-01  7.34878349E+00
  23   23   23     Br   35  --   3.08914665E+02  3.46289263E+01  3.35756910E-01  7.30993593E+00
  24   24   24     Br   35  --   3.12696612E+02  3.38101050E+01  9.75874060E-01  7.31206257E+00
  25   25   25     Br   35  --   2.67088005E+02  4.03987657E+01 -2.12499630E+00  7.31786865E+00
  26   26   26     Br   35  --   2.88199747E+02  3.39654897E+01 -1.73590722E-02  7.49095686E+00
  27   27   27     Br   35  --   2.90663195E+02  3.58489138E+01  9.56593991E-01  7.49481268E+00
  28   28   28     Br   35  --   3.08955335E+02  3.38251202E+01 -7.05165548E-02  7.30754022E+00
  29   29   29     Br   35  --   2.53076336E+02  3.40338296E+01 -1.47068980E-01  7.58286275E+00
  30   30   30     Br   35  --   2.56952914E+02  3.40100524E+01 -1.55605555E-01  7.58212182E+00
  31   31   31     Br   35  --   2.94323730E+02  3.93155186E+01 -4.20587821E-01  7.47599748E+00
  32   32   32     Br   35  --   3.04530760E+02  3.57123040E+01  1.02497876E-02  7.46105551E+00
  33   33   33     Br   35  --   2.71894437E+02  3.36554886E+01  2.85948456E-01  7.28931033E+00
  34   34   34     Br   35  --   2.64530066E+02  3.37009588E+01  1.61457102E-01  7.28587756E+00
  35   35   35     Br   35  --   3.00998803E+02  3.38797239E+01  1.77933125E-01  7.47236605E+00
  36   36   36     Br   35  --   2.62661283E+02  4.01153437E+01 -1.92774340E-01  7.46492870E+00
  37   37   37     Br   35  --   2.76792860E+02  3.46537251E+01 -7.16225588E-01  7.61487175E+00
  38   38   38     Br   35  --   2.81603057E+02  4.65478936E+01 -1.18140438E+00  7.58677653E+00
  39   39   39     Br   35  --   2.73427350E+02  3.41982729E+01 -1.51350442E-01  7.57251537E+00
  40   40   40     Br   35  --   2.87801847E+02  3.39905566E+01  1.15094816E-01  7.57813068E+00
  41   41   41     Br   35  --   2.79130435E+02  3.41137052E+01 -3.69078408E-01  7.65778341E+00
  42   42   42     Br   35  --   2.73819246E+02  3.38900117E+01  3.01312908E-02  7.53203693E+00
  43   43   43     Br   35  --   2.75195879E+02  3.45226558E+01  1.37983483E-01  7.51494979E+00
  44   44   44     Br   35  --   3.00595106E+02  3.36382382E+01 -1.71597354E-02  7.30116061E+00
  45   45   45     Br   35  --   2.86480211E+02  3.47603961E+01 -7.25225105E-01  7.29022204E+00
  46   46   46     Br   35  --   2.86245560E+02  3.40744996E+01 -1.81680897E-01  7.65847066E+00
  47   47   47     Te   52  --   1.34465872E+02  4.76551538E+01  5.45630053E-01  4.54760699E+00
  48   48   48     Te   52  --   1.34458026E+02  4.70416247E+01 -4.66401769E-02  4.54487840E+00
  49   49   49     Te   52  --   1.48678435E+02  6.53464480E+01 -1.55156284E+00  4.54003691E+00
  50   50   50     Te   52  --   1.47255017E+02  4.67913132E+01  7.46708948E-02  4.54402593E+00
  51   51   51     Te   52  --   1.53623801E+02  4.85087175E+01  2.98333996E+00  4.55500318E+00
  52   52   52     Te   52  --   1.64673922E+02  4.87573905E+01  1.15553871E-01  4.56060759E+00
  53   53   53     Er   68  --   1.02333755E+02  6.33229540E+01  5.78828956E-01  7.03187577E+00
  54   54   54     Er   68  --   1.02301257E+02  6.17704242E+01  5.91922231E-02  7.02940543E+00
  55   55   55     Er   68  --   1.02278352E+02  6.41900576E+01  1.35143898E-01  6.98555589E+00
  56   56   56     Er   68  --   1.01143156E+02  6.58530608E+01 -5.56638148E-01  6.99268360E+00
  57   57   57     Er   68  --   1.00510481E+02  6.27570573E+01 -2.55667117E-01  6.98780844E+00
  58   58   58     Er   68  --   1.00699592E+02  8.29307963E+01 -8.61298294E+00  6.98814126E+00
------------------------------------------------------------------------------------------------
  Sum                            1.37490462E+04  2.15072200E+03  1.46140877E-11  4.15999998E+02
```

The error bar is the root of the sum of the squares of the two changes in each element's mean. It covers the settings and the choice between these two functionals, and not the choice of how to divide space.

| Element | First run (e) | Lighter settings (e) | HSE06 (e) | ± |
| --- | --- | --- | --- | --- |
| K | +0.862 | +0.864 | +0.864 | 0.002 |
| Er | +1.990 | +1.988 | +1.997 | 0.009 |
| Te | +1.420 | +1.412 | +1.451 | 0.040 |
| Br | -0.461 | -0.460 | -0.467 | 0.007 |
| Cl | -0.697 | -0.697 | -0.702 | 0.005 |

Hirshfeld's rule divides space otherwise. It shares the density at each point among the atoms in proportion to their free, neutral densities, and usually gives smaller charges. Here it was applied to the smooth valence density of the first run.

```
* Integrated atomic properties
# Integrable properties 1 to 4
# Id   cp   ncp   Name  Z   mult     Volume            Pop             Lap          electrons
  1    1    1      Cl   17  --   1.74726642E+02  1.67410045E+01 -9.91330523E-01  7.24865178E+00
  2    2    2      Cl   17  --   1.77629479E+02  1.68817944E+01 -9.89322133E-01  7.24862724E+00
  3    3    3      Cl   17  --   1.88132092E+02  1.94048758E+01 -1.01862421E+00  7.19174147E+00
  4    4    4      Cl   17  --   1.72057783E+02  1.70574136E+01 -1.03284650E+00  7.17801802E+00
  5    5    5      Cl   17  --   1.76633291E+02  1.69370022E+01 -9.94624655E-01  7.19110043E+00
  6    6    6      Cl   17  --   2.13053353E+02  1.71388066E+01 -9.76164949E-01  7.17450653E+00
  7    7    7      Cl   17  --   2.12174404E+02  1.73020057E+01 -9.95511378E-01  7.17444290E+00
  8    8    8      Cl   17  --   1.69631975E+02  1.68910289E+01 -1.00014455E+00  7.17729821E+00
  9    9    9      K    19  --   2.97050122E+02  1.88235138E+01  1.76497857E+00  8.84244898E+00
  10   10   10     K    19  --   2.76150775E+02  1.86670834E+01  1.79233060E+00  8.85535478E+00
  11   11   11     Br   35  --   2.40831585E+02  3.35489464E+01 -5.07961951E-01  7.05533897E+00
  12   12   12     Br   35  --   2.59859741E+02  3.37376377E+01 -3.92089066E-01  7.01595806E+00
  13   13   13     Br   35  --   2.34106458E+02  3.37334996E+01 -3.91241265E-01  7.01479685E+00
  14   14   14     Br   35  --   2.52701086E+02  3.38555019E+01 -5.21974967E-01  7.06679280E+00
  15   15   15     Br   35  --   2.34563668E+02  3.38889188E+01 -6.94498509E-01  7.16948274E+00
  16   16   16     Br   35  --   2.34235913E+02  3.36193762E+01 -6.94959185E-01  7.16802555E+00
  17   17   17     Br   35  --   2.46904655E+02  3.36580959E+01 -8.40687024E-01  7.17678997E+00
  18   18   18     Br   35  --   2.27833905E+02  4.37757731E+01 -8.37045479E-01  7.17329818E+00
  19   19   19     Br   35  --   2.33937949E+02  3.38942963E+01 -8.18122602E-01  7.16565202E+00
  20   20   20     Br   35  --   2.39537864E+02  3.37118815E+01 -8.15495568E-01  7.16089129E+00
  21   21   21     Br   35  --   2.18895931E+02  3.43998369E+01 -5.24521217E-01  7.06988108E+00
  22   22   22     Br   35  --   2.32701311E+02  3.37406299E+01 -5.22121752E-01  7.06600063E+00
  23   23   23     Br   35  --   2.87265994E+02  3.39251038E+01 -3.88492303E-01  7.06742549E+00
  24   24   24     Br   35  --   2.89944435E+02  3.50111591E+01 -3.93471023E-01  7.06775693E+00
  25   25   25     Br   35  --   2.51189448E+02  3.75095338E+01 -3.76015848E-01  7.08179448E+00
  26   26   26     Br   35  --   2.53877692E+02  4.37653330E+01 -5.42284907E-01  7.18575984E+00
  27   27   27     Br   35  --   2.57098085E+02  3.38844212E+01 -5.37811547E-01  7.19173154E+00
  28   28   28     Br   35  --   2.86257280E+02  3.55628913E+01 -3.71162031E-01  7.07004616E+00
  29   29   29     Br   35  --   2.11190064E+02  3.40977666E+01 -7.54057213E-01  7.20365428E+00
  30   30   30     Br   35  --   2.15739495E+02  3.38337766E+01 -7.42772293E-01  7.20669336E+00
  31   31   31     Br   35  --   2.61564464E+02  3.35042027E+01 -6.65971227E-01  7.09519591E+00
  32   32   32     Br   35  --   2.72006606E+02  3.35502793E+01 -6.62714592E-01  7.08439622E+00
  33   33   33     Br   35  --   2.52851743E+02  3.37604312E+01 -4.90900788E-01  7.02096286E+00
  34   34   34     Br   35  --   2.46217415E+02  3.34386269E+01 -4.81974274E-01  7.01787418E+00
  35   35   35     Br   35  --   2.63354877E+02  3.35660961E+01 -5.50020532E-01  7.17225850E+00
  36   36   36     Br   35  --   2.34266651E+02  3.41297285E+01 -5.27775757E-01  7.16690136E+00
  37   37   37     Br   35  --   2.33396980E+02  3.46622533E+01 -6.94695527E-01  7.21838030E+00
  38   38   38     Br   35  --   2.42881879E+02  3.97472037E+01 -6.72060211E-01  7.19676817E+00
  39   39   39     Br   35  --   2.37926812E+02  3.37481838E+01 -6.89275327E-01  7.17175874E+00
  40   40   40     Br   35  --   2.46421069E+02  3.39115480E+01 -7.17498791E-01  7.16814151E+00
  41   41   41     Br   35  --   2.25916624E+02  3.39042264E+01 -8.66983401E-01  7.16527016E+00
  42   42   42     Br   35  --   2.28721083E+02  3.35917865E+01 -8.09147089E-01  7.10348537E+00
  43   43   43     Br   35  --   2.29125227E+02  4.04030355E+01 -7.87481631E-01  7.09757424E+00
  44   44   44     Br   35  --   2.80243281E+02  3.36978715E+01 -4.01506848E-01  7.05767964E+00
  45   45   45     Br   35  --   2.68318935E+02  4.22307385E+01 -3.79316349E-01  7.05319999E+00
  46   46   46     Br   35  --   2.38798967E+02  3.35814172E+01 -8.45608020E-01  7.16862605E+00
  47   47   47     Te   52  --   2.03786548E+02  5.01165768E+01  1.60804184E+00  5.54588989E+00
  48   48   48     Te   52  --   2.02943391E+02  4.95441961E+01  1.60089110E+00  5.54449269E+00
  49   49   49     Te   52  --   2.15011910E+02  4.99238997E+01  1.60537359E+00  5.50787470E+00
  50   50   50     Te   52  --   2.10461142E+02  4.99522903E+01  1.60883061E+00  5.51377213E+00
  51   51   51     Te   52  --   2.21044530E+02  4.98023454E+01  1.55931028E+00  5.53501974E+00
  52   52   52     Te   52  --   2.38812903E+02  4.93416188E+01  1.52725346E+00  5.52939417E+00
  53   53   53     Er   68  --   2.55717464E+02  6.44959278E+01  2.76817596E+00  8.55910921E+00
  54   54   54     Er   68  --   2.58827180E+02  6.94509352E+01  2.75537505E+00  8.55574583E+00
  55   55   55     Er   68  --   2.57303601E+02  6.47367728E+01  2.82924955E+00  8.52210785E+00
  56   56   56     Er   68  --   2.58425100E+02  6.34036083E+01  2.84983878E+00  8.53228452E+00
  57   57   57     Er   68  --   2.45936509E+02  6.79145497E+01  2.82736899E+00  8.51903566E+00
  58   58   58     Er   68  --   2.52850829E+02  6.56255253E+01  2.81126665E+00  8.51683976E+00
------------------------------------------------------------------------------------------------
  Sum                            1.37490462E+04  2.13473478E+03  1.15637766E-09  4.16000000E+02
```

critic2 took 39.0 s, reading the grids included, with 16 threads (AMD EPYC).

| Element | Valence | Mean N | Hirshfeld charge (e) | Bader charge (e) |
| --- | --- | --- | --- | --- |
| K | 9 | 8.849 | +0.151 | +0.862 |
| Er | 9 | 8.534 | +0.466 | +1.990 |
| Te | 6 | 5.529 | +0.471 | +1.420 |
| Br | 7 | 7.120 | -0.120 | -0.461 |
| Cl | 7 | 7.198 | -0.198 | -0.697 |

The nominal charges are oxidation states that were assumed with the composition, and not calculated, so they need not be this structure's. Against them the mean Bader charges are K +0.86 for +1 (86%), Er +1.99 for +3 (66%), Te +1.42 for +4 (36%), Br -0.46 for -1 (46%) and Cl -0.70 for -1 (70%).

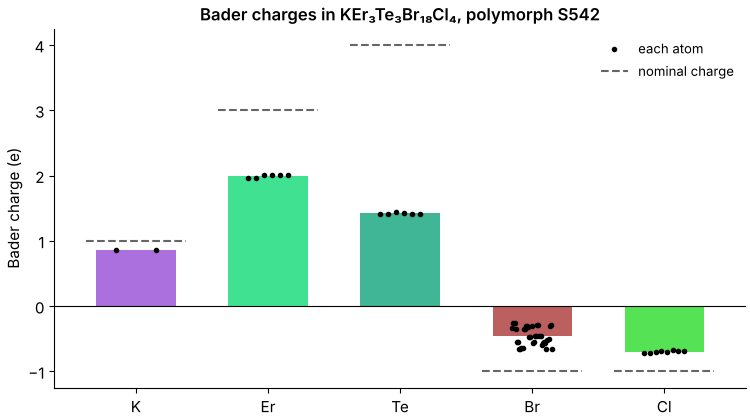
The Bader charge of each atom (dots) and each element's mean (bars), with the assumed nominal charges (dashed).

Neighbours are pairs with no third atom in the sphere that they span, and within 1.2 times either atom's nearest distance, with each distance scaled by the two covalent radii. A contact with under a fifth of the density of the densest one between the same elements is left out, as is one whose line dips twice. Along each pair's straight line the density of all electrons was interpolated, and its least value found. That lies close to the bond critical point of an unbent bond. It is low where closed shells touch, and higher where electrons are shared. Its place divides the distance into two radii.

| Pair | Distance (Å) | In the cell | Least density (e/Å³) | First radius (Å) | Second radius (Å) |
| --- | --- | --- | --- | --- | --- |
| Te4–Br3 | 2.474 | 1 | 0.635 | 1.19 | 1.29 |
| Te3–Br2 | 2.482 | 1 | 0.625 | 1.19 | 1.29 |
| Te6–Br24 | 2.506 | 1 | 0.604 | 1.20 | 1.30 |
| Te3–Br35 | 2.509 | 1 | 0.596 | 1.20 | 1.30 |
| Te6–Br18 | 2.510 | 1 | 0.593 | 1.20 | 1.31 |
| Te5–Br23 | 2.515 | 1 | 0.594 | 1.21 | 1.31 |
| Te4–Br34 | 2.518 | 1 | 0.587 | 1.21 | 1.31 |
| Te1–Br14 | 2.522 | 1 | 0.582 | 1.21 | 1.31 |
| Te2–Br13 | 2.523 | 1 | 0.581 | 1.21 | 1.31 |
| Te5–Br15 | 2.523 | 1 | 0.581 | 1.21 | 1.31 |
| Te2–Br1 | 2.533 | 1 | 0.572 | 1.22 | 1.32 |
| Te1–Br4 | 2.546 | 1 | 0.561 | 1.22 | 1.32 |
| Te3–Br12 | 2.568 | 1 | 0.544 | 1.23 | 1.34 |
| Te4–Br11 | 2.577 | 1 | 0.536 | 1.24 | 1.34 |
| Te5–Br26 | 2.645 | 1 | 0.465 | 1.27 | 1.38 |
| Te6–Br25 | 2.659 | 1 | 0.455 | 1.28 | 1.38 |
| Te5–Br16 | 2.668 | 1 | 0.449 | 1.28 | 1.39 |
| Te6–Br17 | 2.671 | 1 | 0.446 | 1.28 | 1.39 |
| Te2–Br22 | 2.728 | 1 | 0.406 | 1.34 | 1.39 |
| Te1–Br21 | 2.753 | 1 | 0.388 | 1.35 | 1.40 |
| Te1–Br33 | 2.776 | 1 | 0.372 | 1.36 | 1.42 |
| Te2–Br32 | 2.812 | 1 | 0.349 | 1.38 | 1.43 |
| Te2–Br6 | 2.928 | 1 | 0.283 | 1.43 | 1.49 |
| Te1–Br5 | 2.944 | 1 | 0.276 | 1.44 | 1.50 |
| Te1–Br29 | 2.952 | 1 | 0.270 | 1.45 | 1.51 |
| Te2–Br30 | 2.969 | 1 | 0.262 | 1.45 | 1.51 |
| Te3–Br19 | 3.033 | 1 | 0.231 | 1.49 | 1.55 |
| Te4–Br20 | 3.051 | 1 | 0.225 | 1.49 | 1.56 |
| Te6–Br19 | 3.052 | 1 | 0.224 | 1.50 | 1.56 |
| Te5–Br20 | 3.053 | 1 | 0.225 | 1.50 | 1.56 |
| Er4–Cl1 | 2.559 | 1 | 0.397 | 1.25 | 1.31 |
| Er3–Cl2 | 2.560 | 1 | 0.397 | 1.25 | 1.31 |
| Er1–Cl6 | 2.582 | 1 | 0.382 | 1.27 | 1.32 |
| Er2–Cl7 | 2.583 | 1 | 0.381 | 1.27 | 1.32 |
| Er5–Cl3 | 2.591 | 1 | 0.376 | 1.27 | 1.32 |
| Er6–Cl5 | 2.599 | 1 | 0.369 | 1.27 | 1.33 |
| Er5–Cl4 | 2.609 | 1 | 0.359 | 1.28 | 1.33 |
| Er6–Cl8 | 2.609 | 1 | 0.357 | 1.28 | 1.33 |
| Er3–Cl8 | 2.622 | 1 | 0.348 | 1.26 | 1.36 |
| Er5–Cl6 | 2.630 | 1 | 0.343 | 1.26 | 1.37 |
| Er4–Cl4 | 2.641 | 1 | 0.333 | 1.29 | 1.35 |
| Er6–Cl7 | 2.642 | 1 | 0.331 | 1.29 | 1.35 |
| Er3–Cl5 | 2.660 | 1 | 0.321 | 1.28 | 1.38 |
| Er4–Cl3 | 2.667 | 1 | 0.316 | 1.28 | 1.39 |
| Er4–Br28 | 2.704 | 1 | 0.358 | 1.30 | 1.41 |
| Er2–Br30 | 2.718 | 1 | 0.348 | 1.28 | 1.44 |
| Er1–Br29 | 2.723 | 1 | 0.344 | 1.28 | 1.44 |
| Er2–Br10 | 2.727 | 1 | 0.340 | 1.28 | 1.45 |
| Er1–Br9 | 2.728 | 1 | 0.338 | 1.28 | 1.45 |
| Er3–Br27 | 2.728 | 1 | 0.341 | 1.28 | 1.45 |
| Er1–Br5 | 2.734 | 1 | 0.336 | 1.28 | 1.45 |
| Er2–Br6 | 2.740 | 1 | 0.332 | 1.29 | 1.45 |
| Er6–Br7 | 2.752 | 1 | 0.324 | 1.29 | 1.46 |
| Er6–Br31 | 2.757 | 1 | 0.318 | 1.30 | 1.46 |
| Er5–Br8 | 2.762 | 1 | 0.315 | 1.30 | 1.46 |
| Er5–Br36 | 2.776 | 1 | 0.305 | 1.30 | 1.47 |
| Er4–Br36 | 2.781 | 1 | 0.300 | 1.31 | 1.47 |
| Er4–Br8 | 2.782 | 1 | 0.302 | 1.31 | 1.47 |
| Er3–Br31 | 2.789 | 1 | 0.296 | 1.31 | 1.48 |
| Er5–Br9 | 2.795 | 1 | 0.292 | 1.31 | 1.48 |
| Er6–Br10 | 2.799 | 1 | 0.291 | 1.32 | 1.48 |
| Er3–Br7 | 2.817 | 1 | 0.281 | 1.32 | 1.49 |
| Er1–Br21 | 2.833 | 1 | 0.272 | 1.33 | 1.50 |
| Er2–Br32 | 2.833 | 1 | 0.269 | 1.33 | 1.50 |
| Er1–Br33 | 2.843 | 1 | 0.262 | 1.34 | 1.51 |
| Er2–Br22 | 2.849 | 1 | 0.262 | 1.34 | 1.51 |
| K1–Cl2 | 3.010 | 1 | 0.103 | 1.41 | 1.60 |
| K2–Cl1 | 3.031 | 1 | 0.098 | 1.42 | 1.61 |
| K1–Br17 | 3.155 | 1 | 0.098 | 1.45 | 1.70 |
| K2–Br16 | 3.186 | 1 | 0.092 | 1.47 | 1.72 |
| K1–Br19 | 3.294 | 1 | 0.072 | 1.48 | 1.81 |
| K2–Br20 | 3.324 | 1 | 0.068 | 1.50 | 1.83 |
| K2–Br32 | 3.488 | 1 | 0.044 | 1.60 | 1.88 |
| K2–Br11 | 3.490 | 1 | 0.047 | 1.57 | 1.92 |
| K2–Br26 | 3.495 | 1 | 0.048 | 1.57 | 1.92 |
| K1–Br25 | 3.535 | 1 | 0.045 | 1.59 | 1.94 |
| K1–Br24 | 3.553 | 1 | 0.042 | 1.60 | 1.95 |
| K1–Br12 | 3.586 | 1 | 0.039 | 1.61 | 1.97 |
| K2–Br23 | 3.662 | 1 | 0.034 | 1.65 | 2.01 |
| K2–Br20 | 3.675 | 1 | 0.034 | 1.65 | 2.02 |
| K1–Br19 | 3.726 | 1 | 0.030 | 1.68 | 2.05 |
| K1–Br4 | 3.749 | 1 | 0.026 | 1.69 | 2.06 |
| K2–Br1 | 3.757 | 1 | 0.027 | 1.69 | 2.07 |

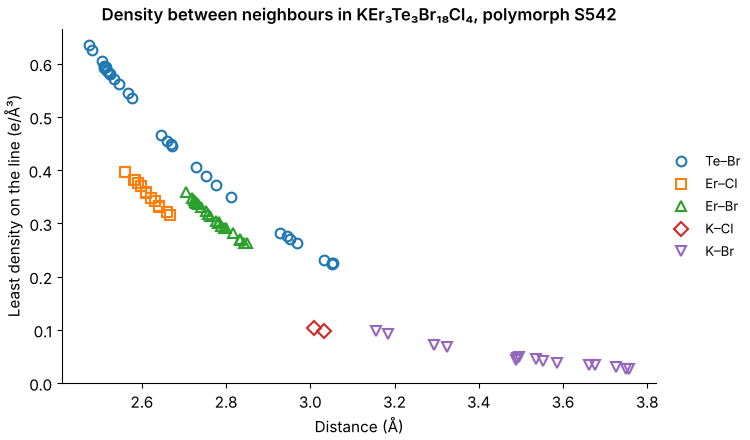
The least electron density on the straight line between each pair of neighbours, against their distance.

This is the density in e/Å³ along the densest contact of each pair of elements, against the share of the way from the first atom to the second.

| Share | Te–Br, 2.47 Å | Er–Cl, 2.56 Å | Er–Br, 2.70 Å | K–Cl, 3.01 Å | K–Br, 3.16 Å |
| --- | --- | --- | --- | --- | --- |
| 0.15 | 29.2 | 33.3 | 26.1 | 4.27 | 4.07 |
| 0.20 | 12.9 | 10 | 8.23 | 2.81 | 2.52 |
| 0.25 | 4.7 | 4.64 | 3.82 | 1.49 | 1.25 |
| 0.30 | 1.92 | 2.32 | 1.84 | 0.705 | 0.564 |
| 0.35 | 1.04 | 1.16 | 0.899 | 0.326 | 0.254 |
| 0.40 | 0.751 | 0.633 | 0.502 | 0.163 | 0.132 |
| 0.45 | 0.651 | 0.431 | 0.37 | 0.108 | 0.0979 |
| 0.50 | 0.639 | 0.401 | 0.37 | 0.111 | 0.114 |
| 0.55 | 0.694 | 0.48 | 0.453 | 0.161 | 0.171 |
| 0.60 | 0.817 | 0.652 | 0.61 | 0.267 | 0.279 |
| 0.65 | 1.01 | 0.929 | 0.856 | 0.462 | 0.465 |
| 0.70 | 1.33 | 1.32 | 1.2 | 0.789 | 0.768 |
| 0.75 | 2.08 | 1.77 | 1.76 | 1.28 | 1.23 |
| 0.80 | 5.31 | 2.24 | 3.61 | 1.85 | 2.11 |
| 0.85 | 21.9 | 4.81 | 14.5 | 2.75 | 6.74 |

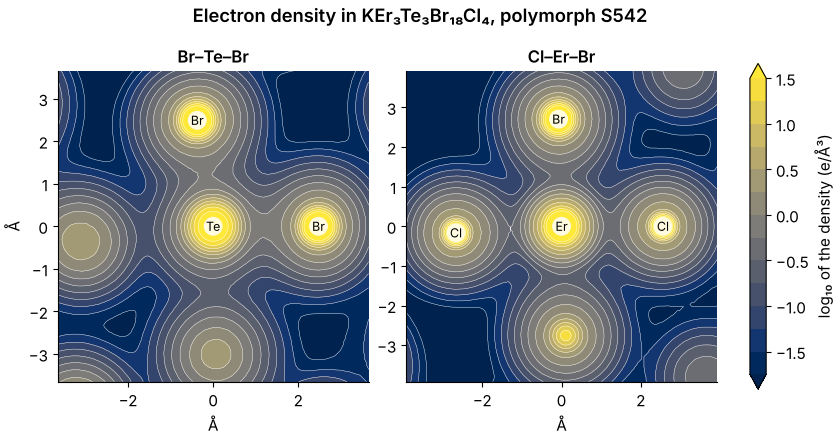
The density of all electrons in planes through Br–Te–Br and Cl–Er–Br, with contours a quarter of a decade apart. Atoms within 0.35 Å of a plane are labelled.

The electron localisation function, ELF, is near 1 where electrons pair, 0.5 in a uniform gas, and near 0 between closed shells. It was found from the smooth valence orbitals on a grid of 42×96×120 points, so it is only qualitative near a nucleus, and means nothing inside the cores. These are its values along the same lines.

| Share | Te–Br | Er–Cl | Er–Br | K–Cl | K–Br |
| --- | --- | --- | --- | --- | --- |
| 0.25 | 0.77 | 0.28 | 0.32 | 0.86 | 0.85 |
| 0.30 | 0.78 | 0.34 | 0.35 | 0.79 | 0.74 |
| 0.35 | 0.78 | 0.30 | 0.30 | 0.51 | 0.38 |
| 0.40 | 0.77 | 0.23 | 0.24 | 0.14 | 0.08 |
| 0.45 | 0.76 | 0.22 | 0.26 | 0.04 | 0.04 |
| 0.50 | 0.75 | 0.34 | 0.43 | 0.07 | 0.15 |
| 0.55 | 0.75 | 0.59 | 0.69 | 0.35 | 0.53 |
| 0.60 | 0.76 | 0.78 | 0.82 | 0.71 | 0.80 |
| 0.65 | 0.76 | 0.85 | 0.87 | 0.84 | 0.87 |
| 0.70 | 0.74 | 0.87 | 0.87 | 0.88 | 0.90 |
| 0.75 | 0.69 | 0.85 | 0.85 | 0.89 | 0.90 |

| Pair | Mean ELF where the density is least |
| --- | --- |
| Te–Br | 0.59 |
| Er–Cl | 0.27 |
| Er–Br | 0.27 |
| K–Cl | 0.04 |
| K–Br | 0.02 |

Its maxima above 0.6 that lie over 0.45 Å from every nucleus mark bonding pairs, lone pairs, or the closed outer shell of an anion or a cation. One this close to a heavy atom can lie inside its core. In a void with almost no density the function is unreliable. Those over 0.5 Å beyond the nearest atom's covalent radius aren't listed. This is the highest beside each site.

| Nearest site | ELF | Fractional position | Distance (Å) | Next nearest | Its distance (Å) |
| --- | --- | --- | --- | --- | --- |
| Te6 | 0.96 | 0.810 0.594 0.958 | 0.87 | Br25 | 2.74 |
| Te5 | 0.96 | 0.548 0.938 0.483 | 0.89 | Br16 | 2.75 |
| Te4 | 0.96 | 0.690 0.844 0.250 | 0.84 | Cl1 | 2.66 |
| Te3 | 0.96 | 0.905 0.688 0.708 | 0.80 | Cl2 | 2.67 |
| Te1 | 0.93 | 0.286 0.177 0.775 | 0.71 | Br5 | 2.29 |
| Te2 | 0.93 | 0.738 0.292 0.258 | 0.65 | Br30 | 2.35 |
| Br24 | 0.92 | 0.738 0.385 0.942 | 0.84 | Te6 | 2.70 |
| Br23 | 0.92 | 0.286 0.156 0.475 | 0.86 | Te5 | 2.89 |
| Br3 | 0.92 | 0.429 0.750 0.392 | 0.87 | Te4 | 2.77 |
| Br18 | 0.92 | 0.619 0.573 0.117 | 0.87 | Te6 | 2.86 |
| Br2 | 0.92 | 0.500 0.823 0.758 | 0.84 | Te3 | 2.75 |
| Br12 | 0.92 | 0.071 0.771 0.850 | 0.83 | Te3 | 2.88 |
| Br11 | 0.92 | 0.929 0.771 0.392 | 0.84 | Te4 | 2.82 |
| Br15 | 0.92 | 0.476 0.010 0.642 | 0.83 | Te5 | 2.88 |
| Br34 | 0.92 | 0.952 0.656 0.292 | 0.82 | Te4 | 2.78 |
| Br35 | 0.92 | 0.952 0.865 0.650 | 0.84 | Te3 | 2.85 |
| Br4 | 0.92 | 0.095 0.375 0.700 | 0.86 | Te1 | 2.83 |
| Br14 | 0.92 | 0.500 0.167 0.633 | 0.83 | Te1 | 2.76 |
| Br13 | 0.92 | 0.000 0.333 0.100 | 0.81 | Te2 | 2.84 |
| Br1 | 0.92 | 0.595 0.135 0.242 | 0.81 | Te2 | 2.82 |
| Br22 | 0.91 | 0.405 0.333 0.158 | 0.82 | Te2 | 3.05 |
| Br21 | 0.91 | 0.048 0.094 0.692 | 0.85 | Te1 | 3.03 |
| Br33 | 0.91 | 0.595 0.312 0.792 | 0.82 | Te1 | 3.12 |
| Br32 | 0.91 | 0.190 0.177 0.258 | 0.81 | Te2 | 3.11 |
| Br25 | 0.91 | 0.357 0.625 0.008 | 0.83 | Te6 | 2.88 |
| Br26 | 0.91 | 0.095 0.906 0.533 | 0.80 | Te5 | 2.88 |
| Br17 | 0.91 | 0.167 0.469 0.000 | 0.87 | Te6 | 2.97 |
| Br16 | 0.91 | 0.786 0.052 0.533 | 0.89 | Te5 | 2.94 |
| Br28 | 0.91 | 0.595 0.740 0.125 | 0.82 | Er4 | 3.08 |
| Br30 | 0.91 | 0.571 0.229 0.383 | 0.83 | Er2 | 3.20 |
| Br29 | 0.91 | 0.119 0.177 0.925 | 0.85 | Er1 | 3.19 |
| Br31 | 0.91 | 0.833 0.458 0.633 | 0.84 | Br4 | 3.01 |
| Br10 | 0.91 | 0.405 0.531 0.350 | 0.81 | Er2 | 3.24 |
| Br27 | 0.91 | 0.762 0.750 0.567 | 0.83 | Er3 | 3.12 |
| Br6 | 0.90 | 0.929 0.458 0.225 | 0.82 | Br18 | 2.97 |
| Br5 | 0.90 | 0.405 0.031 0.817 | 0.80 | Te1 | 3.18 |
| Br7 | 0.90 | 0.500 0.406 0.533 | 0.84 | Er3 | 3.28 |
| Br9 | 0.90 | 0.929 0.927 0.850 | 0.85 | Er1 | 3.15 |
| Br36 | 0.90 | 0.952 0.771 0.067 | 0.84 | Er4 | 3.25 |
| Br8 | 0.90 | 0.024 0.083 0.083 | 0.82 | Br1 | 3.16 |
| Br20 | 0.90 | 0.571 0.010 0.317 | 0.86 | Br1 | 2.88 |
| Br19 | 0.90 | 0.905 0.531 0.792 | 0.84 | Br4 | 2.84 |
| Cl5 | 0.90 | 0.738 0.625 0.417 | 0.77 | Er6 | 3.08 |
| Cl8 | 0.90 | 0.119 0.698 0.517 | 0.77 | Er6 | 3.05 |
| Cl3 | 0.90 | 0.476 0.865 0.942 | 0.78 | Br2 | 3.01 |
| Cl6 | 0.90 | 0.476 0.135 0.992 | 0.76 | Er1 | 3.11 |
| Cl4 | 0.90 | 0.500 0.021 0.158 | 0.80 | Br1 | 2.74 |
| Cl7 | 0.90 | 0.024 0.323 0.475 | 0.77 | Er2 | 3.06 |
| Cl1 | 0.89 | 0.976 0.948 0.233 | 0.80 | K2 | 2.49 |
| Cl2 | 0.89 | 0.333 0.615 0.725 | 0.81 | K1 | 2.39 |
| K1 | 0.88 | 0.238 0.542 0.833 | 0.68 | Cl2 | 2.96 |
| K2 | 0.88 | 0.024 0.031 0.375 | 0.66 | Br16 | 2.88 |

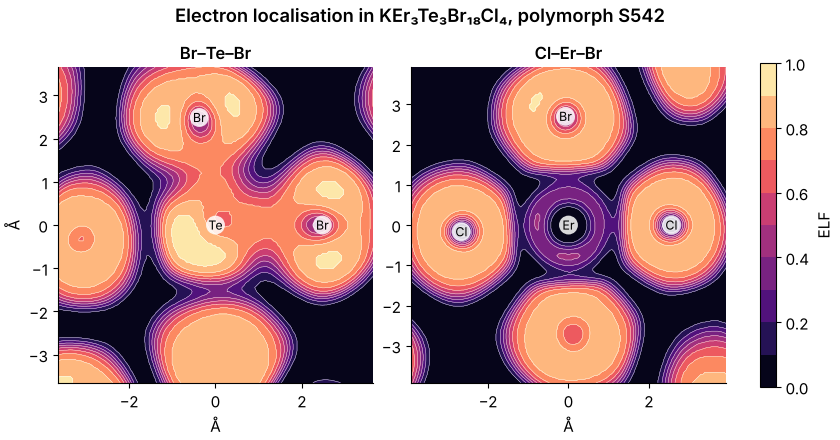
The electron localisation function of the valence electrons in planes through Br–Te–Br and Cl–Er–Br. Atoms within 0.35 Å of a plane are labelled, and values inside their cores mean nothing. Any specks or ragged edges where the density is low are numerical noise.

VASP averages an electron's electrostatic energy in the smooth density over a small sphere round each nucleus. Between atoms of one element, a lower energy tends to bind the core electrons more tightly. It isn't a core level, which also feels exchange and correlation, and the true shape of the atom's own shells inside its sphere. So calculated core levels can split by more or less. These are VASP's values in eV, with the atoms in order of atomic number.

```
 average (electrostatic) potential at core
       1-152.3763       2-152.4166       3-152.7262       4-152.9241       5-152.7442
       6-152.9558       7-153.0129       8-152.9166       9 -85.0872      10 -85.0039
      11 -69.7436      12 -70.0011      13 -69.9145      14 -69.7482      15 -69.2564
      16 -69.2848      17 -69.0440      18 -69.0579      19 -69.3234      20 -69.3221
      21 -69.7560      22 -69.8529      23 -69.7239      24 -69.6898      25 -69.5309
      26 -68.8675      27 -68.8973      28 -69.5846      29 -69.0297      30 -68.9452
      31 -69.8799      32 -69.9478      33 -69.9533      34 -70.0493      35 -68.9468
      36 -68.9182      37 -68.8679      38 -68.8877      39 -69.2202      40 -69.2238
      41 -69.2443      42 -69.9117      43 -69.9565      44 -69.6486      45 -69.7326
      46 -69.2714      47-101.1809      48-101.2033      49-101.2376      50-101.1478
      51-100.9295      52-100.9804      53 -42.0444      54 -42.0724      55 -41.8289
      56 -41.7635      57 -41.9811      58 -41.9760
```

| Site | Energy at the core (eV) | Below the element's mean (eV) | Madelung potential of the Bader charges (V) | Of the nominal charges (V) |
| --- | --- | --- | --- | --- |
| K1 | -85.087 | +0.04 | -5.87 | -7.44 |
| K2 | -85.004 | -0.04 | -5.72 | -6.78 |
| Er1 | -42.044 | +0.10 | -12.12 | -19.27 |
| Er2 | -42.072 | +0.13 | -12.06 | -18.94 |
| Er3 | -41.829 | -0.12 | -13.00 | -19.08 |
| Er4 | -41.764 | -0.18 | -12.88 | -18.57 |
| Er5 | -41.981 | +0.04 | -12.52 | -18.80 |
| Er6 | -41.976 | +0.03 | -12.73 | -19.55 |
| Te1 | -101.181 | +0.07 | -9.33 | -25.92 |
| Te2 | -101.203 | +0.09 | -9.13 | -25.17 |
| Te3 | -101.238 | +0.12 | -9.78 | -25.50 |
| Te4 | -101.148 | +0.03 | -9.62 | -24.84 |
| Te5 | -100.930 | -0.18 | -10.13 | -26.96 |
| Te6 | -100.980 | -0.13 | -10.12 | -26.91 |
| Br1 | -69.744 | +0.29 | +3.07 | +9.82 |
| Br2 | -70.001 | +0.55 | +1.92 | +8.32 |
| Br3 | -69.915 | +0.46 | +2.09 | +9.18 |
| Br4 | -69.748 | +0.30 | +2.83 | +8.63 |
| Br5 | -69.256 | -0.19 | +5.35 | +9.38 |
| Br6 | -69.285 | -0.17 | +5.30 | +9.52 |
| Br7 | -69.044 | -0.41 | +6.81 | +9.48 |
| Br8 | -69.058 | -0.39 | +6.99 | +10.27 |
| Br9 | -69.323 | -0.13 | +6.77 | +9.30 |
| Br10 | -69.322 | -0.13 | +6.58 | +8.97 |
| Br11 | -69.756 | +0.31 | +3.18 | +10.29 |
| Br12 | -69.853 | +0.40 | +2.96 | +9.55 |
| Br13 | -69.724 | +0.27 | +1.83 | +7.18 |
| Br14 | -69.690 | +0.24 | +1.86 | +6.92 |
| Br15 | -69.531 | +0.08 | +1.55 | +6.51 |
| Br16 | -68.868 | -0.58 | +2.97 | +6.59 |
| Br17 | -68.897 | -0.55 | +3.03 | +6.68 |
| Br18 | -69.585 | +0.13 | +1.48 | +6.94 |
| Br19 | -69.030 | -0.42 | +5.06 | +11.13 |
| Br20 | -68.945 | -0.51 | +5.18 | +11.72 |
| Br21 | -69.880 | +0.43 | +4.74 | +9.51 |
| Br22 | -69.948 | +0.50 | +4.76 | +10.09 |
| Br23 | -69.953 | +0.50 | +1.96 | +7.08 |
| Br24 | -70.049 | +0.60 | +1.89 | +6.96 |
| Br25 | -68.947 | -0.50 | +3.10 | +8.16 |
| Br26 | -68.918 | -0.53 | +2.97 | +7.81 |
| Br27 | -68.868 | -0.58 | +5.66 | +10.72 |
| Br28 | -68.888 | -0.56 | +5.39 | +10.52 |
| Br29 | -69.220 | -0.23 | +5.32 | +9.51 |
| Br30 | -69.224 | -0.23 | +5.77 | +10.41 |
| Br31 | -69.244 | -0.21 | +7.08 | +10.82 |
| Br32 | -69.912 | +0.46 | +5.99 | +11.57 |
| Br33 | -69.957 | +0.51 | +5.42 | +10.26 |
| Br34 | -69.649 | +0.20 | +1.77 | +7.60 |
| Br35 | -69.733 | +0.28 | +1.72 | +7.33 |
| Br36 | -69.271 | -0.18 | +6.90 | +10.68 |
| Cl1 | -152.376 | -0.38 | +7.91 | +13.38 |
| Cl2 | -152.417 | -0.34 | +7.78 | +12.77 |
| Cl3 | -152.726 | -0.03 | +7.92 | +11.23 |
| Cl4 | -152.924 | +0.17 | +8.32 | +13.10 |
| Cl5 | -152.744 | -0.01 | +7.97 | +11.06 |
| Cl6 | -152.956 | +0.20 | +7.78 | +10.83 |
| Cl7 | -153.013 | +0.25 | +7.81 | +10.52 |
| Cl8 | -152.917 | +0.16 | +7.73 | +11.10 |

The Madelung potentials are Ewald sums over point charges at the other nuclei. A higher one binds electrons more tightly, but it leaves out the atom's own charge and the shapes of its neighbours, so it need not follow small shifts. Their energy, E = ½ Σ qV, is -3.13 eV per atom with the Bader charges and -12.05 with the nominal ones.

## Thermal expansion and heat capacity of polymorph S542

The phonons here are calculated in the learned interatomic potential that was used for the structure search.

A harmonic crystal doesn't expand. A real one does because its frequencies change with strain, so that straining it can lower the phonons' free energy at the cost of some elastic energy. Two routes are taken. The first expands to first order about the static structure, which gives every direction. The second finds the least of the free energy over several volumes, which also gives the bulk modulus against temperature, but it keeps the static shape of the cell at each volume. Neither includes the change of frequency that the phonons' own amplitudes bring.

### Polymorph S542

The structure (P1, 58 atoms) was taken from DFT and relaxed again in the learned potential, since phonons need a structure at rest in the forces that are used. Its volume went from 35.128 to 34.710 Å³ per atom, a change of −1.2%, and the furthest that an atom moved within the cell was 0.105 Å. The conventional cell is then a = 6.882, b = 15.900 and c = 18.805 Å, with α = 87.6°, β = 82.9° and γ = 80.5°.

The force constants come from moving each of the 58 atoms of the primitive cell by ±0.02 Å along three axes, in a supercell of 1102 atoms whose shortest repeat is 36.4 Å. On a mesh of 12×6×4 wave vectors, which avoids Γ, the frequencies reach 8.21 THz and average 3.36 THz. As interpolated, the lowest is imaginary, at 0.09i THz, and the 0.13% of the modes that are imaginary or under 0.1 THz are left out of every sum.

The softest interpolated modes were calculated again in supercells that hold their wave vectors, which are given in the conventional cell's reciprocal axes.

| q | Atoms in the supercell | Lowest mode as interpolated (THz) | Calculated directly (THz) |
| --- | --- | --- | --- |
| (−1/19, −2/19, 2/19) | 1102 | 0.10i | 0.07 |
| (0, 1/2, 1/2) | 116 | 0.12i | 0.19 |

The mesh's modes are spread as follows, per atom of the crystal. Each mode is divided among the elements by their shares of its kinetic energy.

| Frequency (THz) | All | Cl | K | Br | Te | Er |
| --- | --- | --- | --- | --- | --- | --- |
| 0.00 to 0.27 | 0.0226 | 0.0008 | 0.0003 | 0.0157 | 0.0031 | 0.0027 |
| 0.27 to 0.55 | 0.0897 | 0.0035 | 0.0019 | 0.0598 | 0.0126 | 0.0118 |
| 0.55 to 0.82 | 0.1493 | 0.0060 | 0.0027 | 0.1029 | 0.0172 | 0.0206 |
| 0.82 to 1.09 | 0.1780 | 0.0071 | 0.0037 | 0.1283 | 0.0167 | 0.0223 |
| 1.09 to 1.37 | 0.1852 | 0.0075 | 0.0056 | 0.1321 | 0.0150 | 0.0250 |
| 1.37 to 1.64 | 0.1952 | 0.0086 | 0.0089 | 0.1460 | 0.0126 | 0.0191 |
| 1.64 to 1.92 | 0.1482 | 0.0105 | 0.0057 | 0.1110 | 0.0080 | 0.0130 |
| 1.92 to 2.19 | 0.1917 | 0.0181 | 0.0105 | 0.1319 | 0.0118 | 0.0193 |
| 2.19 to 2.46 | 0.1075 | 0.0140 | 0.0061 | 0.0682 | 0.0089 | 0.0104 |
| 2.46 to 2.74 | 0.1821 | 0.0312 | 0.0089 | 0.1119 | 0.0124 | 0.0178 |
| 2.74 to 3.01 | 0.1774 | 0.0281 | 0.0074 | 0.1071 | 0.0175 | 0.0173 |
| 3.01 to 3.28 | 0.1425 | 0.0339 | 0.0075 | 0.0746 | 0.0118 | 0.0146 |
| 3.28 to 3.56 | 0.1310 | 0.0117 | 0.0066 | 0.0937 | 0.0157 | 0.0033 |
| 3.56 to 3.83 | 0.0813 | 0.0077 | 0.0039 | 0.0575 | 0.0099 | 0.0023 |
| 3.83 to 4.10 | 0.0328 | 0.0013 | 0.0006 | 0.0260 | 0.0024 | 0.0025 |
| 4.10 to 4.38 | 0.0820 | 0.0031 | 0.0008 | 0.0672 | 0.0027 | 0.0083 |
| 4.38 to 4.65 | 0.0741 | 0.0047 | 0.0101 | 0.0506 | 0.0015 | 0.0073 |
| 4.65 to 4.93 | 0.0954 | 0.0064 | 0.0099 | 0.0690 | 0.0007 | 0.0094 |
| 4.93 to 5.20 | 0.0818 | 0.0025 | 0.0006 | 0.0668 | 0.0015 | 0.0104 |
| 5.20 to 5.47 | 0.0553 | 0.0019 | 0.0001 | 0.0337 | 0.0022 | 0.0174 |
| 5.47 to 5.75 | 0.0461 | 0.0014 | 0.0001 | 0.0267 | 0.0026 | 0.0153 |
| 5.75 to 6.02 | 0.0427 | 0.0032 | 0.0004 | 0.0178 | 0.0166 | 0.0048 |
| 6.02 to 6.29 | 0.0473 | 0.0225 | 0.0004 | 0.0100 | 0.0110 | 0.0034 |
| 6.29 to 6.57 | 0.0245 | 0.0166 | 0.0000 | 0.0031 | 0.0018 | 0.0030 |
| 6.57 to 6.84 | 0.0424 | 0.0183 | 0.0001 | 0.0135 | 0.0069 | 0.0037 |
| 6.84 to 7.12 | 0.0800 | 0.0366 | 0.0001 | 0.0238 | 0.0130 | 0.0065 |
| 7.12 to 7.39 | 0.1094 | 0.0294 | 0.0001 | 0.0455 | 0.0285 | 0.0059 |
| 7.39 to 7.66 | 0.0987 | 0.0362 | 0.0002 | 0.0333 | 0.0229 | 0.0061 |
| 7.66 to 7.94 | 0.0631 | 0.0191 | 0.0002 | 0.0243 | 0.0164 | 0.0032 |
| 7.94 to 8.21 | 0.0414 | 0.0219 | 0.0002 | 0.0095 | 0.0064 | 0.0036 |

#### Heat capacity and entropy

With x = hν/kT, a mode adds k·x²eˣ/(eˣ − 1)² to the heat capacity, k[x/(eˣ − 1) − ln(1 − e⁻ˣ)] to the entropy, and hν/2 + kT ln(1 − e⁻ˣ) to the free energy. These are averaged over the mesh, and given per atom. The mean square frequency is 16.14 THz², which corresponds to a Debye temperature of (h/k)·√(5⟨ν²⟩/3) = 249 K.

| T (K) | Free energy (meV) | Energy (meV) | Entropy (k) | Cv (k) | Cv (J/(g K)) |
| --- | --- | --- | --- | --- | --- |
| 0 | 20.82 | 20.82 | 0.0000 | 0.0000 | 0.0000 |
| 30 | 20.13 | 21.94 | 0.7023 | 1.0012 | 0.0964 |
| 40 | 19.38 | 22.95 | 1.0352 | 1.3186 | 0.1270 |
| 50 | 18.35 | 24.20 | 1.3584 | 1.5796 | 0.1521 |
| 75 | 14.61 | 28.15 | 2.0955 | 2.0508 | 0.1975 |
| 100 | 9.39 | 32.91 | 2.7290 | 2.3442 | 0.2258 |
| 125 | 2.91 | 38.17 | 3.2735 | 2.5292 | 0.2436 |
| 150 | −4.66 | 43.76 | 3.7460 | 2.6492 | 0.2551 |
| 200 | −22.55 | 55.51 | 4.5293 | 2.7864 | 0.2683 |
| 250 | −43.47 | 67.68 | 5.1594 | 2.8571 | 0.2751 |
| 300 | −66.86 | 80.08 | 5.6842 | 2.8976 | 0.2791 |
| 350 | −92.34 | 92.63 | 6.1329 | 2.9229 | 0.2815 |
| 400 | −119.63 | 105.26 | 6.5244 | 2.9396 | 0.2831 |
| 450 | −148.50 | 117.95 | 6.8713 | 2.9512 | 0.2842 |
| 500 | −178.79 | 130.69 | 7.1827 | 2.9596 | 0.2850 |
| 600 | −243.09 | 156.24 | 7.7234 | 2.9707 | 0.2861 |
| 700 | −311.67 | 181.87 | 8.1819 | 2.9774 | 0.2867 |
| 800 | −383.93 | 207.55 | 8.5797 | 2.9817 | 0.2872 |
| 900 | −459.40 | 233.26 | 8.9311 | 2.9848 | 0.2874 |
| 1000 | −537.74 | 258.99 | 9.2457 | 2.9869 | 0.2877 |

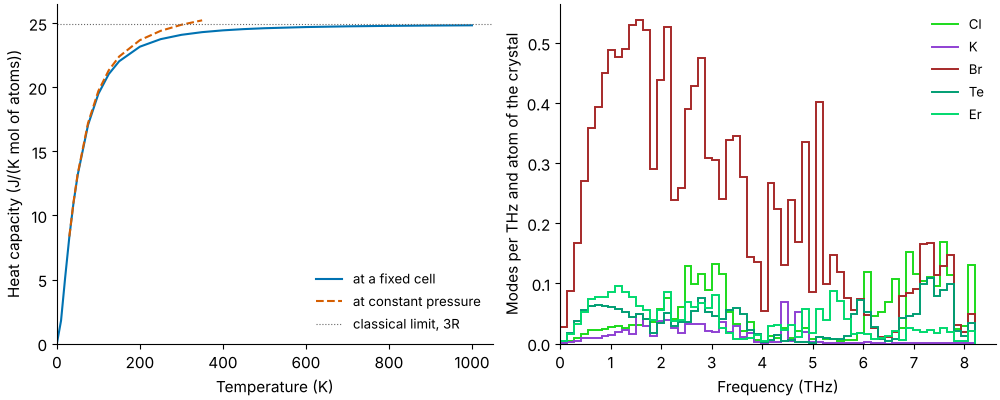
The lattice's heat capacity in S542 (left), and the density of the phonons from which it comes, divided among the elements by their shares of each mode's kinetic energy (right). The curve at constant pressure ends before the strain from warming passes 1.7% in the mean or 3% in one direction.

#### Stiffness

The cell was strained by ±0.6% in each of the six Voigt directions, with shears as engineering strains, and its atoms were relaxed each time. x, y and z are the Cartesian axes in which the conventional cell's unit vectors are a = (1.000, 0.001, 0.000), b = (0.164, 0.986, 0.000), c = (0.124, 0.022, 0.992). Stresses are in GPa, and positive in tension.

| Strain | xx | yy | zz | yz | xz | xy | Energy (meV/atom) | Largest shift (Å) |
| --- | --- | --- | --- | --- | --- | --- | --- | --- |
| +xx | 0.123 | 0.034 | 0.034 | 0.000 | −0.007 | 0.003 | 0.081 | 0.029 |
| −xx | −0.128 | −0.036 | −0.036 | 0.000 | 0.007 | −0.003 | 0.085 | 0.030 |
| +yy | 0.034 | 0.070 | 0.049 | 0.005 | 0.000 | −0.004 | 0.048 | 0.044 |
| −yy | −0.036 | −0.075 | −0.051 | −0.006 | −0.001 | 0.004 | 0.051 | 0.045 |
| +zz | 0.033 | 0.048 | 0.072 | 0.005 | 0.002 | 0.005 | 0.049 | 0.056 |
| −zz | −0.036 | −0.052 | −0.076 | −0.006 | −0.005 | −0.007 | 0.051 | 0.053 |
| +yz | 0.000 | 0.005 | 0.005 | 0.024 | −0.004 | 0.001 | 0.018 | 0.042 |
| −yz | −0.001 | −0.006 | −0.007 | −0.023 | 0.004 | −0.001 | 0.017 | 0.045 |
| +xz | −0.007 | 0.000 | 0.003 | −0.003 | 0.016 | −0.002 | 0.010 | 0.042 |
| −xz | 0.007 | 0.000 | −0.004 | 0.004 | −0.015 | 0.002 | 0.012 | 0.044 |
| +xy | 0.003 | −0.004 | 0.006 | 0.001 | −0.002 | 0.013 | 0.010 | 0.031 |
| −xy | −0.003 | 0.004 | −0.007 | −0.001 | 0.001 | −0.012 | 0.010 | 0.033 |

Each column of the stiffness is the difference between two such stresses over 0.012. So C₁₁ = (0.123 − (−0.128))/0.012 = 20.9 GPa. Making the matrix symmetric and giving it the relaxed structure's symmetry changes no entry by more than 0.1 GPa.

| C (GPa) | xx | yy | zz | yz | xz | xy |
| --- | --- | --- | --- | --- | --- | --- |
| xx | 20.9 | 5.8 | 5.8 | 0.1 | −1.2 | 0.4 |
| yy | 5.8 | 12.1 | 8.4 | 0.9 | 0.1 | −0.7 |
| zz | 5.8 | 8.4 | 12.3 | 0.9 | 0.6 | 1.0 |
| yz | 0.1 | 0.9 | 0.9 | 4.0 | −0.6 | 0.2 |
| xz | −1.2 | 0.1 | 0.6 | −0.6 | 2.6 | −0.3 |
| xy | 0.4 | −0.7 | 1.0 | 0.2 | −0.3 | 2.1 |

Its least eigenvalue is 1.3 GPa, so it resists every strain. Its inverse is the compliance S, and one over the sum of S's upper left nine entries is the static bulk modulus under even pressure, 9.1 GPa.

#### Grüneisen parameters

The force constants were calculated again in each of the twelve strained cells. A mode with eigenvector e and angular frequency ω then has γᵢ = −⟨e|∂D/∂εᵢ|e⟩/(2ω²) = −∂ln ω/∂εᵢ, where D is the dynamical matrix, and its volume parameter is the mean of γ along x, y and z. The optical modes at Γ are these. Modes within 0.005 THz share their mean. No separate long-range electric term is added to the phonons, so the splitting of longitudinal from transverse optical modes is missing at Γ and rough near it.

| Mode | THz | Mostly | γ xx | γ yy | γ zz | γ volume |
| --- | --- | --- | --- | --- | --- | --- |
| 4 | 0.29 | Br 60% | −0.27 | 1.77 | 4.05 | 1.85 |
| 5 | 0.32 | Br 68% | 0.64 | 2.26 | 2.04 | 1.65 |
| 6 | 0.38 | Br 65% | 2.19 | 3.29 | 1.53 | 2.34 |
| 7 | 0.41 | Br 62% | 2.99 | 2.62 | 6.17 | 3.93 |
| 8 | 0.51 | Br 65% | 1.57 | 2.94 | 2.41 | 2.31 |
| 9 | 0.54 | Br 62% | 2.10 | 2.18 | 1.08 | 1.79 |
| 10 | 0.60 | Br 66% | 2.56 | 2.37 | 6.90 | 3.94 |
| 11 | 0.62 | Br 65% | 0.73 | 2.41 | 2.12 | 1.75 |
| 12 | 0.62 | Br 85% | 0.73 | 2.41 | 2.12 | 1.75 |
| 13 | 0.67 | Br 63% | 1.62 | 2.21 | 2.15 | 1.99 |
| 14 | 0.72 | Br 70% | 1.26 | 3.96 | 3.13 | 2.78 |
| 15 | 0.75 | Br 77% | 0.78 | 3.37 | 1.85 | 2.00 |
| 16 | 0.78 | Br 75% | 1.82 | 2.69 | 2.11 | 2.21 |
| 17 | 0.80 | Br 66% | 1.85 | 2.18 | 2.32 | 2.12 |
| 18 | 0.87 | Br 73% | 1.47 | 1.75 | 4.35 | 2.52 |
| 19 | 0.89 | Br 73% | 1.95 | 2.20 | 2.43 | 2.19 |
| 20 | 0.91 | Br 77% | 2.22 | 2.91 | 2.00 | 2.38 |
| 21 | 0.96 | Br 75% | 2.49 | 3.14 | 2.91 | 2.85 |
| 22 | 0.97 | Br 69% | 2.10 | 3.15 | 1.89 | 2.38 |
| 23 | 0.97 | Br 76% | 2.10 | 3.15 | 1.89 | 2.38 |
| 24 | 1.01 | Br 71% | 1.63 | 1.29 | 1.59 | 1.50 |
| 25 | 1.04 | Br 78% | 2.66 | 1.42 | 1.80 | 1.96 |
| 26 | 1.06 | Br 73% | 2.00 | 2.05 | 3.07 | 2.38 |
| 27 | 1.09 | Br 70% | 1.89 | 1.62 | 3.16 | 2.22 |
| 28 | 1.11 | Br 80% | 1.55 | 1.81 | 1.71 | 1.69 |
| 29 | 1.13 | Br 65% | 1.93 | 1.14 | 1.88 | 1.65 |
| 30 | 1.16 | Br 77% | 0.82 | 1.68 | 0.70 | 1.07 |
| 31 | 1.19 | Br 78% | 2.33 | 1.43 | 2.64 | 2.13 |
| 32 | 1.20 | Br 70% | 1.55 | 0.29 | 1.32 | 1.05 |
| 33 | 1.25 | Br 68% | 0.61 | 2.30 | 2.16 | 1.69 |
| 34 | 1.28 | Br 74% | 1.66 | 1.22 | 1.43 | 1.43 |
| 35 | 1.30 | Br 68% | 1.07 | 1.29 | 2.43 | 1.60 |
| 36 | 1.33 | Br 82% | 1.03 | 1.18 | 1.30 | 1.17 |
| 37 | 1.37 | Br 82% | 1.66 | 0.77 | 1.13 | 1.19 |
| 38 | 1.39 | Br 75% | 1.37 | 1.69 | 1.86 | 1.64 |
| 39 | 1.40 | Br 73% | 0.92 | 2.10 | 0.24 | 1.09 |
| 40 | 1.42 | Br 84% | 0.91 | 0.80 | 1.29 | 1.00 |
| 41 | 1.45 | Br 86% | 1.29 | 1.19 | 1.16 | 1.21 |
| 42 | 1.50 | Br 76% | 1.53 | 1.78 | 1.61 | 1.64 |
| 43 | 1.53 | Br 79% | 1.45 | 0.83 | 0.83 | 1.04 |
| 44 | 1.54 | Br 82% | 1.53 | 0.95 | 1.03 | 1.17 |
| 45 | 1.57 | Br 60% | 0.66 | 0.34 | 0.87 | 0.62 |
| 46 | 1.58 | Br 80% | 0.80 | 1.22 | 1.26 | 1.10 |
| 47 | 1.60 | Br 85% | 1.34 | 2.06 | 1.62 | 1.68 |
| 48 | 1.61 | Br 75% | 1.42 | 0.24 | 1.59 | 1.08 |
| 49 | 1.66 | Br 64% | 0.12 | 1.48 | −0.24 | 0.45 |
| 50 | 1.67 | Br 71% | 1.84 | 0.59 | 1.23 | 1.22 |
| 51 | 1.70 | Br 72% | 0.64 | 0.55 | 0.58 | 0.59 |
| 52 | 1.73 | Br 78% | 1.62 | 1.55 | 1.42 | 1.53 |
| 53 | 1.76 | Br 82% | 1.55 | 1.46 | 1.84 | 1.62 |
| 54 | 1.80 | Br 69% | 0.66 | 1.10 | 1.01 | 0.93 |
| 55 | 1.82 | Br 77% | 1.04 | 0.79 | 1.70 | 1.18 |
| 56 | 1.86 | Br 66% | 1.26 | 0.62 | 1.03 | 0.97 |
| 57 | 1.96 | Br 76% | 0.48 | 0.74 | 0.90 | 0.71 |
| 58 | 2.00 | Br 68% | 0.55 | 0.75 | 1.11 | 0.80 |
| 59 | 2.02 | Br 76% | 1.00 | 1.10 | 1.32 | 1.14 |
| 60 | 2.05 | Br 57% | 0.39 | 0.87 | 0.59 | 0.62 |
| 61 | 2.07 | Br 71% | 0.58 | 0.93 | 0.89 | 0.80 |
| 62 | 2.09 | Br 67% | 0.51 | 0.96 | 0.80 | 0.75 |
| 63 | 2.12 | Br 61% | 0.25 | 0.98 | 0.55 | 0.59 |
| 64 | 2.13 | Br 70% | 0.53 | 1.42 | 0.58 | 0.85 |
| 65 | 2.14 | Br 70% | 0.31 | 0.83 | 0.61 | 0.58 |
| 66 | 2.16 | Br 68% | 0.43 | 1.13 | 0.55 | 0.70 |
| 67 | 2.17 | Br 76% | 0.40 | 1.30 | 0.67 | 0.79 |
| 68 | 2.24 | Br 69% | 0.72 | 0.82 | 0.87 | 0.81 |
| 69 | 2.27 | Br 64% | 0.56 | 1.14 | 0.73 | 0.81 |
| 70 | 2.30 | Br 66% | 0.06 | 1.08 | 0.72 | 0.62 |
| 71 | 2.33 | Br 66% | 0.18 | 0.89 | 0.67 | 0.58 |
| 72 | 2.37 | Br 76% | 0.11 | 0.52 | 0.70 | 0.44 |
| 73 | 2.39 | Br 65% | 0.53 | 0.74 | 0.76 | 0.68 |
| 74 | 2.45 | Br 46% | 0.81 | 0.88 | 0.58 | 0.76 |
| 75 | 2.45 | Br 38% | 0.67 | 0.78 | 0.72 | 0.72 |
| 76 | 2.52 | Br 59% | 0.60 | 0.91 | 0.77 | 0.76 |
| 77 | 2.53 | Br 48% | 0.77 | 0.52 | 0.81 | 0.70 |
| 78 | 2.57 | Br 66% | 0.60 | 1.29 | 0.16 | 0.68 |
| 79 | 2.59 | Br 75% | 0.24 | 0.57 | 0.12 | 0.31 |
| 80 | 2.63 | Br 45% | 0.69 | 0.64 | 0.51 | 0.61 |
| 81 | 2.66 | Br 59% | 0.51 | 0.71 | 0.08 | 0.43 |
| 82 | 2.67 | Br 74% | 0.09 | 0.51 | 0.45 | 0.35 |
| 83 | 2.69 | Br 71% | 0.42 | 0.67 | 0.34 | 0.48 |
| 84 | 2.70 | Br 64% | 0.14 | 0.81 | 0.33 | 0.43 |
| 85 | 2.73 | Br 59% | 0.53 | 0.81 | 0.18 | 0.51 |
| 86 | 2.75 | Br 47% | 0.20 | 0.64 | 0.45 | 0.43 |
| 87 | 2.79 | Br 69% | 0.24 | 0.70 | 0.88 | 0.61 |
| 88 | 2.81 | Br 54% | 0.26 | 0.32 | 0.50 | 0.36 |
| 89 | 2.83 | Br 77% | 0.57 | 0.50 | 0.65 | 0.57 |
| 90 | 2.86 | Br 77% | 0.33 | 0.71 | 0.46 | 0.50 |
| 91 | 2.89 | Br 61% | 0.10 | 0.51 | 0.09 | 0.23 |
| 92 | 2.91 | Br 66% | 0.50 | 0.70 | 0.70 | 0.63 |
| 93 | 2.94 | Br 52% | 0.19 | 0.43 | 0.25 | 0.29 |
| 94 | 2.98 | Cl 55% | 0.46 | 0.53 | 0.61 | 0.53 |
| 95 | 2.99 | Br 65% | 0.40 | 0.61 | 0.70 | 0.57 |
| 96 | 3.06 | Br 60% | 0.45 | 0.71 | 0.84 | 0.67 |
| 97 | 3.08 | Er 45% | −0.16 | 0.36 | 0.28 | 0.16 |
| 98 | 3.10 | Br 41% | 0.23 | 0.43 | 0.33 | 0.33 |
| 99 | 3.14 | Br 63% | 0.55 | 0.62 | 0.63 | 0.60 |
| 100 | 3.16 | Br 68% | 0.43 | 0.74 | 0.75 | 0.64 |
| 101 | 3.19 | Br 54% | 0.65 | 0.68 | 0.44 | 0.59 |
| 102 | 3.21 | Cl 61% | 0.67 | 0.59 | 0.47 | 0.58 |
| 103 | 3.28 | Br 49% | 0.59 | 0.69 | 0.77 | 0.68 |
| 104 | 3.33 | Br 72% | 0.37 | 0.60 | 0.55 | 0.50 |
| 105 | 3.37 | Br 70% | 0.37 | 0.61 | 0.37 | 0.45 |
| 106 | 3.39 | Br 79% | 0.29 | 0.65 | 0.43 | 0.45 |
| 107 | 3.41 | Br 71% | 0.59 | 0.63 | 0.56 | 0.60 |
| 108 | 3.45 | Br 70% | 0.35 | 0.39 | 0.18 | 0.31 |
| 109 | 3.51 | Br 79% | 0.76 | 1.38 | 0.51 | 0.88 |
| 110 | 3.53 | Br 75% | 0.76 | 0.95 | 0.31 | 0.67 |
| 111 | 3.54 | Br 76% | 0.50 | 0.79 | 0.46 | 0.58 |
| 112 | 3.59 | Br 72% | 0.60 | 0.53 | 0.55 | 0.56 |
| 113 | 3.64 | Br 67% | 0.34 | 0.74 | 0.56 | 0.54 |
| 114 | 3.67 | Br 75% | 0.30 | 0.77 | 0.55 | 0.54 |
| 115 | 3.72 | Br 69% | 0.44 | 0.86 | 0.53 | 0.61 |
| 116 | 3.76 | Br 71% | 0.37 | 0.89 | 0.63 | 0.63 |
| 117 | 3.83 | Br 85% | 0.09 | 0.47 | 0.64 | 0.40 |
| 118 | 4.19 | Br 79% | 0.76 | 0.43 | 0.66 | 0.62 |
| 119 | 4.22 | Br 89% | 0.36 | 0.32 | 0.57 | 0.41 |
| 120 | 4.29 | Br 73% | 0.51 | 0.24 | 0.57 | 0.44 |
| 121 | 4.35 | Br 86% | 0.48 | 0.49 | 0.64 | 0.54 |
| 122 | 4.40 | Br 81% | 0.45 | 0.56 | 0.66 | 0.56 |
| 123 | 4.45 | Br 64% | 0.54 | 0.40 | 0.82 | 0.59 |
| 124 | 4.49 | Br 43% | 0.45 | 0.43 | 1.11 | 0.66 |
| 125 | 4.54 | Br 85% | 0.39 | 0.12 | 0.20 | 0.24 |
| 126 | 4.61 | Br 75% | 0.65 | 0.37 | 0.47 | 0.50 |
| 127 | 4.67 | Br 97% | 0.48 | 0.00 | 0.14 | 0.21 |
| 128 | 4.77 | Br 60% | 0.80 | 0.49 | 0.41 | 0.56 |
| 129 | 4.81 | Br 58% | 0.72 | 0.63 | 0.38 | 0.58 |
| 130 | 4.83 | Br 63% | 0.79 | 0.52 | 0.40 | 0.57 |
| 131 | 4.87 | Br 75% | 0.50 | 0.39 | 0.36 | 0.42 |
| 132 | 4.90 | Br 85% | 0.49 | 0.16 | 0.24 | 0.30 |
| 133 | 5.05 | Br 82% | 0.57 | 0.22 | 0.14 | 0.31 |
| 134 | 5.07 | Br 77% | 0.52 | 0.22 | 0.24 | 0.32 |
| 135 | 5.09 | Br 84% | 0.59 | 0.34 | 0.25 | 0.39 |
| 136 | 5.11 | Br 94% | 0.63 | 0.07 | −0.02 | 0.23 |
| 137 | 5.17 | Br 66% | 0.41 | 0.41 | 0.12 | 0.31 |
| 138 | 5.31 | Br 58% | 0.56 | 0.16 | 0.34 | 0.35 |
| 139 | 5.38 | Br 59% | 0.47 | 0.27 | 0.27 | 0.33 |
| 140 | 5.40 | Br 59% | 0.42 | 0.22 | 0.28 | 0.30 |
| 141 | 5.48 | Br 59% | 0.47 | 0.20 | 0.31 | 0.32 |
| 142 | 5.61 | Br 60% | 0.80 | 0.64 | 0.68 | 0.71 |
| 143 | 5.70 | Br 45% | 0.41 | 0.11 | 0.09 | 0.21 |
| 144 | 5.80 | Br 46% | 0.38 | 0.18 | 0.15 | 0.24 |
| 145 | 5.87 | Br 45% | 0.36 | 0.18 | 0.09 | 0.21 |
| 146 | 5.94 | Br 45% | 0.36 | 0.10 | 0.17 | 0.21 |
| 147 | 6.13 | Cl 86% | 0.75 | 0.08 | 0.53 | 0.45 |
| 148 | 6.16 | Cl 86% | 0.67 | 0.28 | 0.60 | 0.52 |
| 149 | 6.55 | Cl 78% | 0.35 | 0.09 | 0.22 | 0.22 |
| 150 | 6.61 | Cl 67% | 0.37 | 0.14 | 0.22 | 0.24 |
| 151 | 6.76 | Br 58% | 0.28 | −0.16 | 0.23 | 0.12 |
| 152 | 6.90 | Cl 73% | 0.47 | −0.04 | 0.30 | 0.24 |
| 153 | 6.90 | Br 50% | 0.47 | −0.04 | 0.30 | 0.24 |
| 154 | 6.94 | Cl 42% | 0.41 | 0.15 | 0.24 | 0.27 |
| 155 | 7.05 | Cl 45% | 0.37 | 0.09 | 0.25 | 0.24 |
| 156 | 7.07 | Cl 51% | 0.40 | 0.14 | 0.29 | 0.28 |
| 157 | 7.14 | Cl 61% | 0.57 | 0.09 | 0.36 | 0.34 |
| 158 | 7.19 | Br 47% | 0.18 | 0.19 | 0.27 | 0.21 |
| 159 | 7.22 | Br 58% | 0.15 | 0.35 | 0.13 | 0.21 |
| 160 | 7.25 | Br 54% | 0.05 | 0.22 | 0.15 | 0.14 |
| 161 | 7.30 | Cl 79% | 0.42 | 0.24 | 0.25 | 0.30 |
| 162 | 7.35 | Br 53% | 0.08 | 0.17 | 0.16 | 0.13 |
| 163 | 7.40 | Br 36% | 0.17 | 0.14 | 0.09 | 0.13 |
| 164 | 7.50 | Cl 38% | 0.28 | 0.20 | 0.19 | 0.22 |
| 165 | 7.51 | Br 50% | 0.15 | 0.05 | 0.02 | 0.07 |
| 166 | 7.57 | Br 53% | 0.16 | 0.10 | 0.05 | 0.10 |
| 167 | 7.66 | Cl 38% | 0.09 | 0.06 | 0.02 | 0.06 |
| 168 | 7.69 | Cl 50% | 0.21 | 0.07 | 0.12 | 0.13 |
| 169 | 7.69 | Cl 55% | 0.22 | 0.11 | 0.20 | 0.18 |
| 170 | 7.73 | Br 40% | 0.28 | 0.23 | 0.14 | 0.22 |
| 171 | 7.77 | Cl 37% | 0.23 | 0.16 | 0.14 | 0.18 |
| 172 | 7.87 | Br 48% | 0.12 | 0.04 | 0.03 | 0.06 |
| 173 | 8.07 | Cl 58% | 0.18 | 0.20 | −0.05 | 0.11 |
| 174 | 8.14 | Cl 57% | 0.36 | 0.11 | 0.26 | 0.24 |

Over the whole mesh, with the branches numbered by frequency at each wave vector:

| Branch | Range (THz) | Mean γ | Its standard deviation | Heat capacity at 300 K (k) | Mostly |
| --- | --- | --- | --- | --- | --- |
| 1 | 0.09i to 0.33 | −0.38 | 3.35 | 0.792 | Br 72% |
| 2 | 0.09 to 0.40 | 1.18 | 1.34 | 0.986 | Br 69% |
| 3 | 0.16 to 0.45 | 2.48 | 1.05 | 1.000 | Br 66% |
| 4 | 0.28 to 0.52 | 2.22 | 0.56 | 1.000 | Br 66% |
| 5 | 0.33 to 0.55 | 2.15 | 0.49 | 1.000 | Br 66% |
| 6 | 0.36 to 0.59 | 2.14 | 0.54 | 0.999 | Br 66% |
| 7 | 0.41 to 0.63 | 2.30 | 0.50 | 0.999 | Br 66% |
| 8 | 0.47 to 0.66 | 2.23 | 0.46 | 0.999 | Br 68% |
| 9 | 0.50 to 0.69 | 2.23 | 0.46 | 0.999 | Br 68% |
| 10 | 0.54 to 0.72 | 2.12 | 0.39 | 0.999 | Br 69% |
| 11 | 0.57 to 0.75 | 2.15 | 0.30 | 0.999 | Br 68% |
| 12 | 0.61 to 0.77 | 2.07 | 0.34 | 0.999 | Br 69% |
| 13 | 0.64 to 0.80 | 2.11 | 0.34 | 0.999 | Br 70% |
| 14 | 0.67 to 0.82 | 2.17 | 0.36 | 0.999 | Br 69% |
| 15 | 0.72 to 0.85 | 2.19 | 0.28 | 0.999 | Br 69% |
| 16 | 0.76 to 0.87 | 2.19 | 0.32 | 0.999 | Br 70% |
| 17 | 0.78 to 0.91 | 2.26 | 0.31 | 0.998 | Br 70% |
| 18 | 0.83 to 0.92 | 2.25 | 0.32 | 0.998 | Br 71% |
| 19 | 0.87 to 0.95 | 2.24 | 0.26 | 0.998 | Br 73% |
| 20 | 0.90 to 0.97 | 2.28 | 0.23 | 0.998 | Br 74% |
| 21 | 0.92 to 0.99 | 2.26 | 0.25 | 0.998 | Br 73% |
| 22 | 0.95 to 1.02 | 2.20 | 0.26 | 0.998 | Br 73% |
| 23 | 0.97 to 1.04 | 2.18 | 0.25 | 0.998 | Br 73% |
| 24 | 1.00 to 1.07 | 2.01 | 0.28 | 0.998 | Br 71% |
| 25 | 1.03 to 1.10 | 1.93 | 0.26 | 0.998 | Br 71% |
| 26 | 1.05 to 1.14 | 1.91 | 0.31 | 0.997 | Br 71% |
| 27 | 1.08 to 1.16 | 1.94 | 0.28 | 0.997 | Br 71% |
| 28 | 1.11 to 1.19 | 1.81 | 0.26 | 0.997 | Br 71% |
| 29 | 1.13 to 1.22 | 1.66 | 0.25 | 0.997 | Br 70% |
| 30 | 1.16 to 1.24 | 1.54 | 0.24 | 0.997 | Br 70% |
| 31 | 1.19 to 1.27 | 1.51 | 0.26 | 0.997 | Br 68% |
| 32 | 1.21 to 1.30 | 1.54 | 0.23 | 0.997 | Br 71% |
| 33 | 1.23 to 1.31 | 1.57 | 0.25 | 0.997 | Br 71% |
| 34 | 1.24 to 1.34 | 1.56 | 0.21 | 0.996 | Br 73% |
| 35 | 1.27 to 1.37 | 1.48 | 0.21 | 0.996 | Br 72% |
| 36 | 1.32 to 1.39 | 1.34 | 0.17 | 0.996 | Br 78% |
| 37 | 1.34 to 1.42 | 1.23 | 0.20 | 0.996 | Br 76% |
| 38 | 1.36 to 1.46 | 1.34 | 0.20 | 0.996 | Br 78% |
| 39 | 1.38 to 1.47 | 1.29 | 0.22 | 0.996 | Br 76% |
| 40 | 1.40 to 1.49 | 1.29 | 0.20 | 0.996 | Br 74% |
| 41 | 1.43 to 1.51 | 1.34 | 0.20 | 0.995 | Br 76% |
| 42 | 1.47 to 1.53 | 1.32 | 0.15 | 0.995 | Br 75% |
| 43 | 1.48 to 1.55 | 1.24 | 0.18 | 0.995 | Br 75% |
| 44 | 1.51 to 1.58 | 1.37 | 0.23 | 0.995 | Br 77% |
| 45 | 1.54 to 1.60 | 1.24 | 0.26 | 0.995 | Br 73% |
| 46 | 1.57 to 1.63 | 1.17 | 0.21 | 0.995 | Br 73% |
| 47 | 1.59 to 1.66 | 1.01 | 0.23 | 0.994 | Br 69% |
| 48 | 1.61 to 1.67 | 1.01 | 0.16 | 0.994 | Br 73% |
| 49 | 1.63 to 1.69 | 0.96 | 0.19 | 0.994 | Br 73% |
| 50 | 1.65 to 1.71 | 0.91 | 0.12 | 0.994 | Br 75% |
| 51 | 1.69 to 1.73 | 1.00 | 0.16 | 0.994 | Br 79% |
| 52 | 1.71 to 1.75 | 0.95 | 0.27 | 0.994 | Br 77% |
| 53 | 1.73 to 1.79 | 1.06 | 0.18 | 0.993 | Br 80% |
| 54 | 1.76 to 1.82 | 0.86 | 0.12 | 0.993 | Br 76% |
| 55 | 1.79 to 1.84 | 0.97 | 0.09 | 0.993 | Br 74% |
| 56 | 1.83 to 1.87 | 1.07 | 0.09 | 0.993 | Br 71% |
| 57 | 1.90 to 1.97 | 0.70 | 0.13 | 0.992 | Br 70% |
| 58 | 1.93 to 2.01 | 0.81 | 0.13 | 0.992 | Br 70% |
| 59 | 1.94 to 2.03 | 0.88 | 0.15 | 0.992 | Br 68% |
| 60 | 1.96 to 2.06 | 0.78 | 0.10 | 0.991 | Br 71% |
| 61 | 1.98 to 2.08 | 0.77 | 0.08 | 0.991 | Br 69% |
| 62 | 2.01 to 2.10 | 0.75 | 0.11 | 0.991 | Br 72% |
| 63 | 2.04 to 2.12 | 0.78 | 0.10 | 0.991 | Br 68% |
| 64 | 2.06 to 2.14 | 0.74 | 0.11 | 0.991 | Br 70% |
| 65 | 2.08 to 2.16 | 0.80 | 0.12 | 0.990 | Br 69% |
| 66 | 2.11 to 2.18 | 0.77 | 0.11 | 0.990 | Br 66% |
| 67 | 2.13 to 2.20 | 0.77 | 0.11 | 0.990 | Br 66% |
| 68 | 2.15 to 2.23 | 0.82 | 0.10 | 0.990 | Br 66% |
| 69 | 2.20 to 2.27 | 0.97 | 0.08 | 0.989 | Br 64% |
| 70 | 2.28 to 2.31 | 0.82 | 0.15 | 0.989 | Br 62% |
| 71 | 2.31 to 2.35 | 0.59 | 0.08 | 0.988 | Br 63% |
| 72 | 2.37 to 2.42 | 0.59 | 0.11 | 0.988 | Br 68% |
| 73 | 2.39 to 2.44 | 0.69 | 0.07 | 0.988 | Br 63% |
| 74 | 2.42 to 2.50 | 0.70 | 0.08 | 0.987 | Br 53% |
| 75 | 2.46 to 2.52 | 0.77 | 0.12 | 0.987 | Br 53% |
| 76 | 2.50 to 2.55 | 0.60 | 0.10 | 0.986 | Br 59% |
| 77 | 2.53 to 2.57 | 0.48 | 0.09 | 0.986 | Br 63% |
| 78 | 2.56 to 2.59 | 0.51 | 0.12 | 0.986 | Br 63% |
| 79 | 2.57 to 2.62 | 0.44 | 0.08 | 0.986 | Br 64% |
| 80 | 2.60 to 2.65 | 0.46 | 0.06 | 0.985 | Br 64% |
| 81 | 2.63 to 2.67 | 0.46 | 0.07 | 0.985 | Br 66% |
| 82 | 2.65 to 2.69 | 0.48 | 0.08 | 0.985 | Br 63% |
| 83 | 2.68 to 2.72 | 0.39 | 0.06 | 0.985 | Br 63% |
| 84 | 2.70 to 2.74 | 0.37 | 0.06 | 0.984 | Br 62% |
| 85 | 2.73 to 2.76 | 0.41 | 0.09 | 0.984 | Br 60% |
| 86 | 2.74 to 2.79 | 0.44 | 0.09 | 0.984 | Br 57% |
| 87 | 2.77 to 2.82 | 0.44 | 0.08 | 0.983 | Br 61% |
| 88 | 2.79 to 2.84 | 0.42 | 0.07 | 0.983 | Br 63% |
| 89 | 2.82 to 2.87 | 0.42 | 0.09 | 0.983 | Br 68% |
| 90 | 2.84 to 2.88 | 0.48 | 0.09 | 0.983 | Br 64% |
| 91 | 2.86 to 2.89 | 0.42 | 0.09 | 0.983 | Br 59% |
| 92 | 2.91 to 2.93 | 0.61 | 0.09 | 0.982 | Br 62% |
| 93 | 2.92 to 2.95 | 0.58 | 0.11 | 0.982 | Br 62% |
| 94 | 2.97 to 3.00 | 0.59 | 0.11 | 0.981 | Br 49% |
| 95 | 2.99 to 3.03 | 0.58 | 0.07 | 0.981 | Br 55% |
| 96 | 3.03 to 3.07 | 0.57 | 0.11 | 0.980 | Br 50% |
| 97 | 3.05 to 3.08 | 0.47 | 0.17 | 0.980 | Br 45% |
| 98 | 3.07 to 3.12 | 0.41 | 0.08 | 0.980 | Br 45% |
| 99 | 3.10 to 3.14 | 0.60 | 0.05 | 0.979 | Br 69% |
| 100 | 3.14 to 3.18 | 0.62 | 0.04 | 0.979 | Br 67% |
| 101 | 3.18 to 3.23 | 0.62 | 0.05 | 0.978 | Br 49% |
| 102 | 3.21 to 3.26 | 0.51 | 0.07 | 0.978 | Br 44% |
| 103 | 3.27 to 3.31 | 0.54 | 0.17 | 0.977 | Br 50% |
| 104 | 3.31 to 3.36 | 0.47 | 0.05 | 0.977 | Br 59% |
| 105 | 3.33 to 3.39 | 0.38 | 0.05 | 0.976 | Br 74% |
| 106 | 3.35 to 3.42 | 0.55 | 0.06 | 0.976 | Br 76% |
| 107 | 3.39 to 3.45 | 0.57 | 0.05 | 0.975 | Br 78% |
| 108 | 3.45 to 3.50 | 0.41 | 0.06 | 0.975 | Br 72% |
| 109 | 3.48 to 3.54 | 0.68 | 0.09 | 0.974 | Br 75% |
| 110 | 3.53 to 3.55 | 0.62 | 0.06 | 0.974 | Br 70% |
| 111 | 3.54 to 3.60 | 0.52 | 0.10 | 0.973 | Br 76% |
| 112 | 3.57 to 3.64 | 0.46 | 0.04 | 0.973 | Br 77% |
| 113 | 3.64 to 3.68 | 0.59 | 0.04 | 0.972 | Br 74% |
| 114 | 3.67 to 3.72 | 0.69 | 0.10 | 0.971 | Br 58% |
| 115 | 3.72 to 3.91 | 0.53 | 0.06 | 0.970 | Br 72% |
| 116 | 3.75 to 3.94 | 0.55 | 0.04 | 0.969 | Br 73% |
| 117 | 3.83 to 4.11 | 0.37 | 0.05 | 0.967 | Br 85% |
| 118 | 4.15 to 4.19 | 0.55 | 0.09 | 0.964 | Br 82% |
| 119 | 4.19 to 4.22 | 0.47 | 0.08 | 0.963 | Br 86% |
| 120 | 4.19 to 4.31 | 0.43 | 0.02 | 0.962 | Br 80% |
| 121 | 4.25 to 4.36 | 0.50 | 0.04 | 0.961 | Br 82% |
| 122 | 4.28 to 4.41 | 0.51 | 0.04 | 0.961 | Br 78% |
| 123 | 4.38 to 4.48 | 0.71 | 0.07 | 0.959 | K 46% |
| 124 | 4.48 to 4.54 | 0.51 | 0.08 | 0.958 | Br 72% |
| 125 | 4.54 to 4.60 | 0.31 | 0.08 | 0.957 | Br 84% |
| 126 | 4.59 to 4.65 | 0.38 | 0.08 | 0.956 | Br 81% |
| 127 | 4.67 to 4.72 | 0.34 | 0.23 | 0.954 | Br 84% |
| 128 | 4.72 to 4.78 | 0.67 | 0.20 | 0.953 | Br 47% |
| 129 | 4.81 to 4.84 | 0.44 | 0.07 | 0.952 | Br 78% |
| 130 | 4.83 to 4.86 | 0.48 | 0.12 | 0.951 | Br 73% |
| 131 | 4.86 to 4.92 | 0.38 | 0.03 | 0.951 | Br 75% |
| 132 | 4.90 to 4.98 | 0.38 | 0.05 | 0.950 | Br 77% |
| 133 | 5.05 to 5.08 | 0.37 | 0.06 | 0.947 | Br 76% |
| 134 | 5.06 to 5.10 | 0.37 | 0.04 | 0.947 | Br 78% |
| 135 | 5.08 to 5.15 | 0.36 | 0.02 | 0.946 | Br 87% |
| 136 | 5.11 to 5.19 | 0.25 | 0.02 | 0.945 | Br 95% |
| 137 | 5.17 to 5.26 | 0.34 | 0.02 | 0.944 | Br 67% |
| 138 | 5.30 to 5.36 | 0.35 | 0.01 | 0.941 | Br 59% |
| 139 | 5.38 to 5.46 | 0.33 | 0.02 | 0.940 | Br 59% |
| 140 | 5.40 to 5.56 | 0.34 | 0.05 | 0.938 | Br 59% |
| 141 | 5.48 to 5.58 | 0.39 | 0.06 | 0.937 | Br 59% |
| 142 | 5.61 to 5.64 | 0.62 | 0.05 | 0.935 | Br 58% |
| 143 | 5.71 to 5.90 | 0.20 | 0.02 | 0.931 | Br 42% |
| 144 | 5.81 to 5.94 | 0.21 | 0.02 | 0.929 | Br 41% |
| 145 | 5.87 to 6.10 | 0.28 | 0.10 | 0.926 | Cl 32% |
| 146 | 5.91 to 6.16 | 0.27 | 0.09 | 0.925 | Te 32% |
| 147 | 6.12 to 6.20 | 0.30 | 0.11 | 0.923 | Cl 44% |
| 148 | 6.17 to 6.41 | 0.34 | 0.10 | 0.919 | Cl 70% |
| 149 | 6.53 to 6.59 | 0.23 | 0.01 | 0.913 | Cl 71% |
| 150 | 6.58 to 6.65 | 0.27 | 0.04 | 0.912 | Cl 68% |
| 151 | 6.76 to 6.84 | 0.15 | 0.02 | 0.907 | Br 57% |
| 152 | 6.83 to 6.91 | 0.24 | 0.03 | 0.905 | Cl 40% |
| 153 | 6.91 to 6.96 | 0.25 | 0.04 | 0.904 | Cl 55% |
| 154 | 6.93 to 7.01 | 0.28 | 0.02 | 0.903 | Cl 56% |
| 155 | 7.02 to 7.05 | 0.24 | 0.02 | 0.901 | Cl 41% |
| 156 | 7.06 to 7.14 | 0.24 | 0.02 | 0.899 | Cl 37% |
| 157 | 7.13 to 7.18 | 0.27 | 0.04 | 0.898 | Cl 44% |
| 158 | 7.17 to 7.22 | 0.22 | 0.02 | 0.897 | Br 48% |
| 159 | 7.22 to 7.26 | 0.21 | 0.04 | 0.895 | Br 51% |
| 160 | 7.25 to 7.32 | 0.22 | 0.03 | 0.894 | Br 41% |
| 161 | 7.29 to 7.36 | 0.21 | 0.04 | 0.893 | Br 41% |
| 162 | 7.33 to 7.40 | 0.19 | 0.04 | 0.892 | Br 42% |
| 163 | 7.37 to 7.46 | 0.21 | 0.05 | 0.891 | Cl 36% |
| 164 | 7.46 to 7.53 | 0.17 | 0.03 | 0.889 | Br 37% |
| 165 | 7.50 to 7.55 | 0.05 | 0.06 | 0.888 | Br 43% |
| 166 | 7.53 to 7.62 | 0.07 | 0.06 | 0.887 | Br 43% |
| 167 | 7.56 to 7.67 | 0.17 | 0.05 | 0.885 | Cl 50% |
| 168 | 7.61 to 7.70 | 0.21 | 0.06 | 0.884 | Cl 58% |
| 169 | 7.63 to 7.73 | 0.20 | 0.06 | 0.883 | Cl 45% |
| 170 | 7.71 to 7.77 | 0.17 | 0.02 | 0.882 | Br 49% |
| 171 | 7.73 to 7.81 | 0.13 | 0.04 | 0.881 | Br 39% |
| 172 | 7.86 to 7.98 | 0.12 | 0.03 | 0.876 | Br 36% |
| 173 | 8.06 to 8.15 | 0.13 | 0.01 | 0.871 | Cl 59% |
| 174 | 8.15 to 8.21 | 0.22 | 0.02 | 0.869 | Cl 52% |

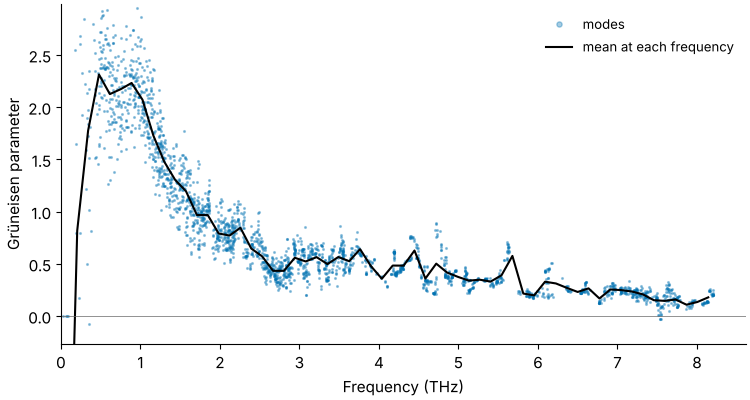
The volume Grüneisen parameters of 2,500 modes of S542 picked at random from the mesh, of which 15 lie outside the plot. A positive one softens as the crystal swells. Modes with a negative one hold 0.6% of the heat capacity at 300 K.

#### Expansion to first order

Warming at a fixed cell builds up a thermal pressure, positive in compression, whose slope with temperature is Σ c·γᵢ/V over the modes, where c is a mode's heat capacity. Letting the cell yield turns that into α = S·Σ c·γ/V. At 300 K, Cv = 2.8976 k per atom and V = 34.710 Å³ per atom, so Cv/V = 1.1526 MPa/K.

| Direction | γ, weighted by heat capacity | Thermal pressure's slope (MPa/K) | α (10⁻⁶/K) |
| --- | --- | --- | --- |
| xx | 0.749 | 0.863 | 20.09 |
| yy | 0.974 | 1.123 | 77.87 |
| zz | 0.828 | 0.954 | 9.94 |
| yz | 0.020 | 0.023 | −5.31 |
| xz | 0.138 | 0.159 | 68.38 |
| xy | 0.006 | 0.007 | 27.73 |

The first three add up to a volume coefficient of 107.9×10⁻⁶/K, and the shears are engineering strains. The tensor's principal values are −20.8, 47.2, 81.5×10⁻⁶/K. Zero-point motion alone swells the static cell by 0.52% in volume. The heat capacity at constant pressure adds T·V·α·C·α, which is 0.0944 k per atom at 300 K.

| T (K) | γ = αBV/Cv | α along a (10⁻⁶/K) | along b | along c | α volume | Volume over the static one (%) | Cp (J/(K mol of atoms)) |
| --- | --- | --- | --- | --- | --- | --- | --- |
| 30 | 1.426 | 10.39 | 58.97 | 4.26 | 62.47 | 0.612 | 8.357 |
| 40 | 1.278 | 12.49 | 64.77 | 7.80 | 73.71 | 0.680 | 11.020 |
| 50 | 1.179 | 13.85 | 69.05 | 10.01 | 81.48 | 0.758 | 13.217 |
| 75 | 1.036 | 16.10 | 74.94 | 13.34 | 92.89 | 0.978 | 17.204 |
| 100 | 0.963 | 17.48 | 77.51 | 15.21 | 98.71 | 1.218 | 19.717 |
| 125 | 0.922 | 18.37 | 78.80 | 16.33 | 102.00 | 1.469 | 21.327 |
| 150 | 0.898 | 18.94 | 79.52 | 17.05 | 104.01 | 1.727 | 22.396 |
| 200 | 0.871 | 19.60 | 80.26 | 17.84 | 106.20 | 2.253 | 23.677 |
| 250 | 0.859 | 19.94 | 80.61 | 18.25 | 107.29 | 2.787 | 24.403 |
| 300 | 0.851 | 20.13 | 80.80 | 18.48 | 107.90 | 3.325 | 24.877 |
| 350 | 0.847 | 20.25 | 80.92 | 18.62 | 108.28 | 3.866 | 25.224 |

Under 30 K the mesh is too coarse for the few modes that count. By 400 K the strain from warming has passed 1.7% in the mean or 3% in one direction, and a theory of first order gives no value.

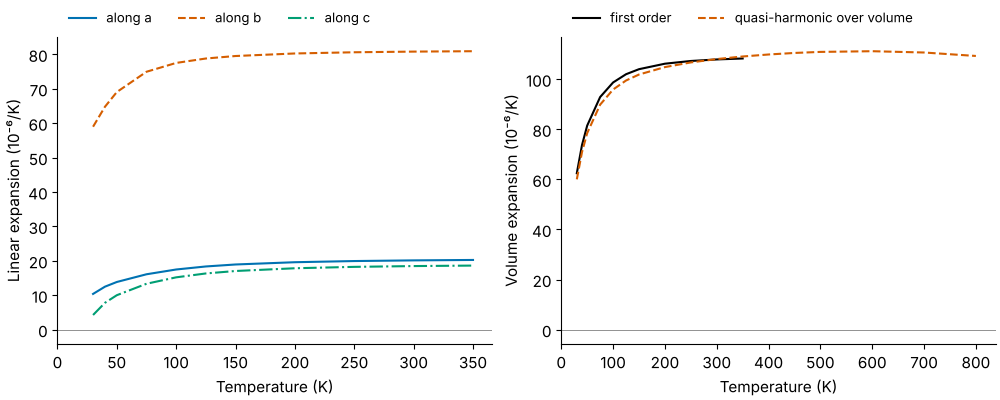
The coefficients of thermal expansion of S542, along the conventional cell's axes to first order (left) and of its volume (right). The first-order curves end before the strain from warming passes 1.7% in the mean or 3% in one direction. The quasi-harmonic curve ends where its least free energy leaves the volumes in the fit, or at 1,000 K.

#### The quasi-harmonic approximation over volume

At each of these volumes the cell's shape and the atoms were relaxed in the static potential, and the phonons were calculated again. Energies are in meV per atom, the static one being measured from the static minimum.

| Change (%) | Volume (Å³/atom) | Static energy | Static pressure (GPa) | Lowest mode (THz) | Mean (THz) | Phonons' free energy at 0 K | 300 K | 600 K | 900 K | In the fit |
| --- | --- | --- | --- | --- | --- | --- | --- | --- | --- | --- |
| −3.5 | 33.496 | 1.34 | 0.371 | 0.09i | 3.420 | 21.21 | −64.57 | −238.59 | −452.71 | yes |
| −2.0 | 34.016 | 0.42 | 0.199 | 0.09i | 3.391 | 21.04 | −65.59 | −240.59 | −455.69 | yes |
| −1.0 | 34.363 | 0.10 | 0.095 | 0.09i | 3.373 | 20.92 | −66.22 | −241.82 | −457.51 | yes |
| 0.0 | 34.710 | 0.00 | 0.000 | 0.09i | 3.356 | 20.82 | −66.87 | −243.09 | −459.41 | yes |
| 1.0 | 35.057 | 0.10 | −0.087 | 0.09i | 3.340 | 20.72 | −67.48 | −244.31 | −461.22 | yes |
| 2.0 | 35.405 | 0.37 | −0.166 | 0.09i | 3.325 | 20.63 | −68.09 | −245.51 | −463.03 | yes |
| 3.5 | 35.925 | 1.09 | −0.273 | 0.08i | 3.306 | 20.51 | −68.96 | −247.26 | −465.67 | yes |
| 5.0 | 36.446 | 2.13 | −0.365 | 0.09i | 3.288 | 20.40 | −69.76 | −248.83 | −468.00 | yes |
| 7.0 | 37.140 | 3.93 | −0.463 | 0.09i | 3.267 | 20.27 | −70.77 | −250.82 | −470.97 | yes |
| 9.5 | 38.008 | 6.69 | −0.548 | 0.12i | 3.245 | 20.13 | −71.93 | −253.12 | −474.41 | yes |

Modes that are imaginary or under 0.1 THz are left out of the sums, and take their entropy with them. So the fit uses the longest run of volumes round the static one in which a real lowest mode keeps a third of its frequency, the share that is left out changes by under 0.05%, the cell relaxed, and the results lie on smooth curves.

The static energy is fitted by a third-order Birch–Murnaghan curve, which gives the calculated pressures within 0.01 GPa, and the phonons' free energy by a parabola, which misses it at 300 K by at most 0.019 meV per atom. Their sum F is least at the equilibrium volume. There B = V·∂²F/∂V², α = (∂s/∂V)/B with s the entropy, and Cp = Cv + T·V·B·α².

| T (K) | Volume (Å³/atom) | B (GPa) | α volume (10⁻⁶/K) | The same to first order | Cp (J/(K mol of atoms)) |
| --- | --- | --- | --- | --- | --- |
| 0 | 34.8808 | 9.0 | 0.0 | 0.0 | 0.000 |
| 50 | 34.9609 | 8.9 | 78.5 | 81.5 | 13.234 |
| 75 | 35.0354 | 8.8 | 89.8 | 92.9 | 17.203 |
| 100 | 35.1177 | 8.6 | 95.9 | 98.7 | 19.695 |
| 125 | 35.2034 | 8.5 | 99.5 | 102.0 | 21.284 |
| 150 | 35.2926 | 8.4 | 101.9 | 104.0 | 22.333 |
| 200 | 35.4753 | 8.2 | 104.8 | 106.2 | 23.574 |
| 250 | 35.6637 | 8.0 | 106.7 | 107.3 | 24.260 |
| 300 | 35.8555 | 7.8 | 108.0 | 107.9 | 24.693 |
| 350 | 36.0506 | 7.6 | 109.1 | 108.3 | 24.998 |
| 400 | 36.2480 | 7.4 | 109.9 | none | 25.228 |
| 450 | 36.4488 | 7.2 | 110.5 | none | 25.413 |
| 500 | 36.6508 | 7.0 | 110.9 | none | 25.568 |
| 600 | 37.0603 | 6.7 | 111.2 | none | 25.816 |
| 700 | 37.4743 | 6.5 | 110.7 | none | 26.006 |
| 800 | 37.8894 | 6.2 | 109.3 | none | 26.152 |

By 900 K the least free energy has left the volumes in the fit, and no value is given.

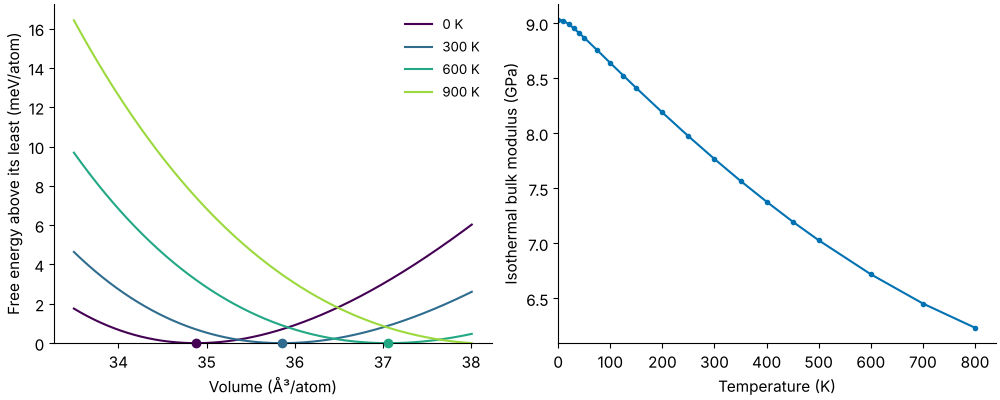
The fitted quasi-harmonic free energy of S542 against volume, each curve measured from its own lowest value, with a dot on each minimum that lies inside the range (left). The bulk modulus is the curvature at the minimum (right).

#### Error bars

The first-order calculation was repeated with a supercell of 464 atoms, a mesh of 10×4×4 and strains of ±1.0%. Its lowest mode is 0.23i THz. At 300 K the two runs give the following.

| Run | α along a (10⁻⁶/K) | along b | along c | α volume | γ = αBV/Cv | Static B (GPa) | Cp (J/(K mol of atoms)) | Entropy (J/(K mol of atoms)) |
| --- | --- | --- | --- | --- | --- | --- | --- | --- |
| Main | 20.13 | 80.80 | 18.48 | 107.90 | 0.85 | 9.09 | 24.88 | 47.26 |
| Repeated | 26.49 | 60.03 | 30.00 | 109.83 | 0.87 | 9.10 | 24.81 | 47.11 |

The fit over volume was repeated without an outer volume.

| Fit | B (GPa) | α volume (10⁻⁶/K) |
| --- | --- | --- |
| All volumes | 7.77 | 108.05 |
| Without the smallest | 7.81 | 107.74 |
| Without the largest | 7.85 | 107.24 |

The potential was tested against r²SCAN+rVV10 in a cell of 58 atoms of S542, at rest and with every atom moved at random by about 0.06 Å along each axis, one way and then the opposite way. The part of the forces that changes sign is harmonic, and the part that keeps its sign is anharmonic.

| Part | DFT's rms force (eV/Å) | The potential's over DFT's, by least squares | Rms miss |
| --- | --- | --- | --- |
| Harmonic | 0.4755 | 1.00 | 6% |
| Anharmonic | 0.1285 | 1.02 | 4% |

Scaling each set of constants to match DFT gives a further row. The expansion goes as the cubic constants over the square of the harmonic ones, γ as their plain ratio, B as the harmonic ones, and the entropy as −1.5R times their logarithm.

| Value | Source | Arithmetic | Change |
| --- | --- | --- | --- |
| Volume expansion, first order (10⁻⁶/K) | supercell, mesh and strain | 109.83 − 107.90 | 1.93 |
| Volume expansion, first order (10⁻⁶/K) | the two theories | 108.05 − 107.90 | 0.15 |
| Volume expansion, first order (10⁻⁶/K) | the potential against DFT | 107.90 × (1.00²/1.02 − 1) | −2.12 |
| Volume expansion, quasi-harmonic over volume (10⁻⁶/K) | the two theories | 107.90 − 108.05 | −0.15 |
| Volume expansion, quasi-harmonic over volume (10⁻⁶/K) | the fit's range | 107.24 − 108.05 | −0.81 |
| Volume expansion, quasi-harmonic over volume (10⁻⁶/K) | the potential against DFT | 108.05 × (1.00²/1.02 − 1) | −2.12 |
| Grüneisen parameter, αBV/Cv | supercell, mesh and strain | 0.87 − 0.85 | 0.02 |
| Grüneisen parameter, αBV/Cv | the two theories | 0.15 × 0.0079, which is BV/Cv in 10⁶ K | 0.00 |
| Grüneisen parameter, αBV/Cv | the potential against DFT | 0.85 × (1.00/1.02 − 1) | −0.02 |
| Cp (J/(K mol of atoms)) | supercell, mesh and strain | 24.81 − 24.88 | −0.07 |
| Cp (J/(K mol of atoms)) | the expansion's bar | 2 × 2.87/149.51 × 0.79, which is Cp − Cv; 149.51 is the sum of the principal expansions without their signs | 0.03 |
| Vibrational entropy (J/(K mol of atoms)) | supercell, mesh and strain | 47.11 − 47.26 | −0.15 |
| Vibrational entropy (J/(K mol of atoms)) | the potential against DFT | 1.5R × ln 1.00 | 0.00 |
| Static bulk modulus (GPa) | supercell, mesh and strain | 9.10 − 9.09 | 0.01 |
| Static bulk modulus (GPa) | the potential against DFT | 9.09 × (1/1.00 − 1) | 0.00 |
| Bulk modulus, quasi-harmonic over volume (GPa) | the fit's range | 7.85 − 7.77 | 0.08 |
| Bulk modulus, quasi-harmonic over volume (GPa) | the potential against DFT | 7.77 × (1/1.00 − 1) | 0.00 |

A value's bar is the root of the sum of the squares of its changes, and at least one in the last place that is printed.

### The polymorph's values

| At 300 K | Value | Error bar | The bar covers |
| --- | --- | --- | --- |
| Volume expansion, first order (10⁻⁶/K) | 107.9 | ±2.9 | supercell, mesh and strain; the two theories; the potential against DFT |
| Volume expansion, quasi-harmonic over volume (10⁻⁶/K) | 108.0 | ±2.3 | the two theories; the fit's range; the potential against DFT |
| Grüneisen parameter, αBV/Cv | 0.85 | ±0.03 | supercell, mesh and strain; the two theories; the potential against DFT |
| Cp (J/(K mol of atoms)) | 24.88 | ±0.08 | supercell, mesh and strain; the expansion's bar |
| Vibrational entropy (J/(K mol of atoms)) | 47.26 | ±0.15 | supercell, mesh and strain; the potential against DFT |
| Static bulk modulus (GPa) | 9.1 | ±0.1 | supercell, mesh and strain; the potential against DFT |
| Bulk modulus, quasi-harmonic over volume (GPa) | 7.8 | ±0.1 | the fit's range; the potential against DFT |
| Cp (J/(g K)) | 0.288 | ±0.001 | supercell, mesh and strain; the expansion's bar |
| Debye temperature of the hot limit, from the mean square frequency (K) | 249 | not calculated | nothing |

The linear expansion of S542 at 300 K, to first order and in 10⁻⁶/K, is:

| Run | Along a | Along b | Along c | Least principal value | Middle | Greatest |
| --- | --- | --- | --- | --- | --- | --- |
| Main | 20.1 | 80.8 | 18.5 | −20.8 | 47.2 | 81.5 |
| Repeated with other settings | 26.5 | 60.0 | 30.0 | −5.3 | 54.2 | 60.9 |

As a test, six supercells were drawn from the harmonic phonons' own distribution of displacements, with zero-point motion. This is the rms force that the harmonic constants miss in them, as a share of the whole, at the first of 100, 300 and 600 K where it passes 40%. The test's supercell is smaller than the phonons', and has harmonic constants of its own. A large share need not shift an element's mean frequency much.

| T (K) | All atoms of S542 | Cl | K | Br | Te | Er |
| --- | --- | --- | --- | --- | --- | --- |
| 300 | 36% | 34% | 41% | 38% | 38% | 29% |
| 600 | 48% | 49% | 71% | 50% | 42% | 41% |

No bar covers anharmonicity beyond the quasi-harmonic level or the functional's error. The test against DFT enters only as overall ratios of the forces in a fixed cell, and strains nothing, so the potential's error can be far over these bars, most of all in the bulk modulus. With the force constants interpolated between the supercell's own wave vectors, S542 has imaginary modes down to 0.12i THz, which are left out of any sum that meets them. At q = (0, 1/2, 1/2) in the conventional cell's reciprocal axes, interpolation gives 0.12i THz, and a supercell that holds that wave vector gives 0.19 THz. So that mode is an artefact of the interpolation. In S542 48% of the rms force at 600 K isn't harmonic, so its values at that temperature and above are rough. For K in S542 41% of the rms force isn't harmonic at 300 K, so that element's motion is rough from there. No separate long-range electric term is added to the phonons, so the splitting of longitudinal from transverse optical modes is missing at Γ and rough near it. Values above room temperature assume that the phase survives.

## Powder patterns and thermal motion of polymorph S542

DFT here is VASP in r²SCAN+rVV10.

The phonons here are calculated in the learned interatomic potential that was used for the structure search.

A powder pattern is how a laboratory would recognise the phase. The lines' places follow from the cell by Bragg's law, λ = 2d sin θ, and their strengths from the structure factor F = Σ f·exp(−2π² g·U·g)·exp(2πi g·r), summed over the atoms. Here g is the reciprocal vector of length 1/d, r an atom's place, U its tensor of mean square displacements, and f its scattering strength. For X-rays f starts at the atomic number and falls with sin θ/λ, and for neutrons it's a fixed length, which doesn't grow with the atomic number. Both come from standard tables for neutral, natural atoms. The wavelength is set to λ = 1.5406 Å (copper Kα₁) throughout.

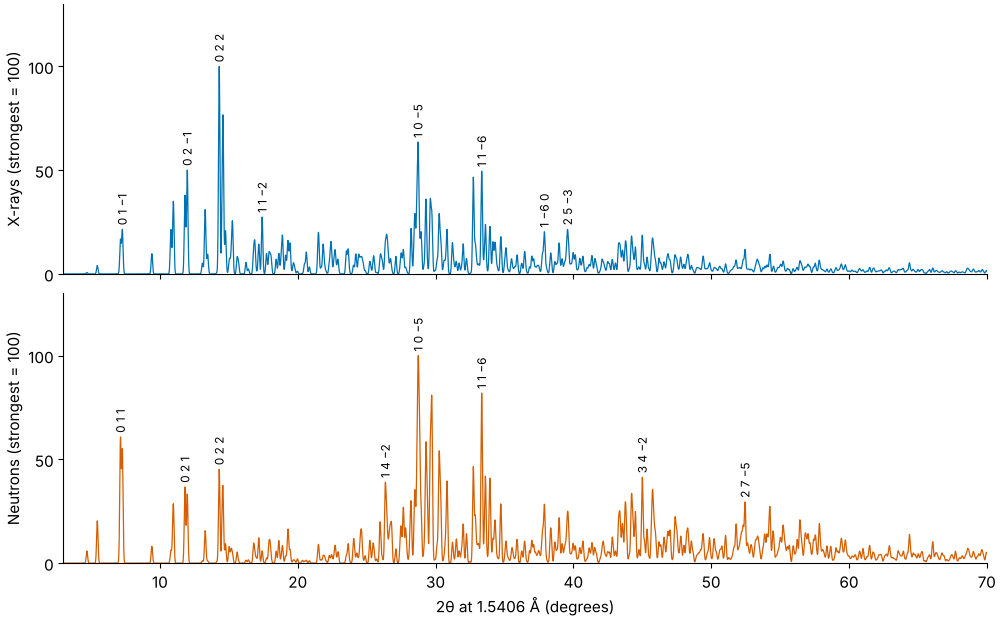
The calculated powder pattern of S542, for X-rays (top) and neutrons (bottom). Lines are given a full width of 0.12°, and some strong peaks are labelled, in the conventional cell of S542, by the reflection that adds the most at their top.

### Polymorph S542

DFT's static cell, in P1, has a = 6.886, b = 16.034 and c = 18.862 Å, with α = 87.7°, β = 82.9° and γ = 80.5°. The thermal strain comes from the learned potential's phonons in twelve strained cells. To first order it is the elastic compliance times Σ E·γ/V, where E is a mode's energy with its zero-point part, γ its Grüneisen tensor and V the volume. At 300 K that gives 0.63%, 2.45% and 0.59% along a, b and c. The cell then has a = 6.930, b = 16.427 and c = 18.974 Å, with α = 87.5°, β = 81.7° and γ = 80.1°, which is 3.3% larger in volume. The fractional coordinates are left as DFT's.

#### Thermal motion

An atom of mass m has U = Σ E·e·e*/(m·ω²), averaged over the mesh's wave vectors and summed over the branches, where E is a mode's energy with its zero-point part and e the atom's part of its eigenvector. These come from the learned potential's harmonic phonons, on a mesh of 12×6×4. A finite mesh misses a little of the longest waves' motion. At 300 K the distinct sites have the following, in Å², with B = 8π²U for the mean.

| Element and Wyckoff letter | x | y | z | Least U | Middle | Greatest | Mean U | B |
| --- | --- | --- | --- | --- | --- | --- | --- | --- |
| Cl a | 0.0320 | 0.9023 | 0.2204 | 0.0240 | 0.0482 | 0.0748 | 0.0490 | 3.87 |
| Cl a | 0.2865 | 0.6177 | 0.6877 | 0.0242 | 0.0546 | 0.1054 | 0.0614 | 4.85 |
| Cl a | 0.4910 | 0.8836 | 0.9774 | 0.0213 | 0.0308 | 0.0638 | 0.0386 | 3.05 |
| Cl a | 0.5310 | 0.9786 | 0.1351 | 0.0211 | 0.0318 | 0.0576 | 0.0368 | 2.91 |
| Cl a | 0.7443 | 0.5887 | 0.4448 | 0.0212 | 0.0295 | 0.0504 | 0.0337 | 2.66 |
| Cl a | 0.5814 | 0.1145 | 0.9781 | 0.0281 | 0.0396 | 0.0661 | 0.0446 | 3.52 |
| Cl a | 0.0296 | 0.3639 | 0.4526 | 0.0282 | 0.0389 | 0.0665 | 0.0445 | 3.52 |
| Cl a | 0.1979 | 0.6592 | 0.5056 | 0.0238 | 0.0310 | 0.0425 | 0.0324 | 2.56 |
| K a | 0.3293 | 0.5185 | 0.8254 | 0.0465 | 0.0930 | 0.1425 | 0.0940 | 7.42 |
| K a | 0.9887 | 0.0123 | 0.3501 | 0.0401 | 0.0457 | 0.0820 | 0.0560 | 4.42 |
| Br a | 0.6950 | 0.1344 | 0.2136 | 0.0238 | 0.0525 | 0.1166 | 0.0643 | 5.08 |
| Br a | 0.5396 | 0.7937 | 0.7936 | 0.0336 | 0.0599 | 0.1038 | 0.0658 | 5.19 |
| Br a | 0.4054 | 0.7448 | 0.3479 | 0.0267 | 0.0550 | 0.0640 | 0.0486 | 3.84 |
| Br a | 0.0669 | 0.3653 | 0.7450 | 0.0254 | 0.0875 | 0.1025 | 0.0718 | 5.67 |
| Br a | 0.4897 | 0.0521 | 0.7936 | 0.0319 | 0.0324 | 0.0777 | 0.0473 | 3.74 |
| Br a | 0.8963 | 0.4388 | 0.2651 | 0.0261 | 0.0378 | 0.0863 | 0.0501 | 3.95 |
| Br a | 0.4077 | 0.4444 | 0.5499 | 0.0242 | 0.0359 | 0.0740 | 0.0447 | 3.53 |
| Br a | 0.0511 | 0.0413 | 0.0587 | 0.0300 | 0.0316 | 0.0481 | 0.0366 | 2.89 |
| Br a | 0.9606 | 0.9637 | 0.8756 | 0.0271 | 0.0355 | 0.0689 | 0.0438 | 3.46 |
| Br a | 0.2944 | 0.5192 | 0.3524 | 0.0277 | 0.0325 | 0.0614 | 0.0405 | 3.20 |
| Br a | 0.8474 | 0.8159 | 0.3955 | 0.0255 | 0.0460 | 0.0650 | 0.0455 | 3.59 |
| Br a | 0.0352 | 0.7238 | 0.8517 | 0.0285 | 0.0731 | 0.0824 | 0.0613 | 4.84 |
| Br a | 0.9646 | 0.2872 | 0.1028 | 0.0339 | 0.0629 | 0.0919 | 0.0629 | 4.97 |
| Br a | 0.4513 | 0.2174 | 0.6343 | 0.0363 | 0.0603 | 0.0806 | 0.0591 | 4.67 |
| Br a | 0.4126 | 0.9749 | 0.6291 | 0.0320 | 0.0525 | 0.1114 | 0.0653 | 5.15 |
| Br a | 0.7303 | 0.0755 | 0.4957 | 0.0280 | 0.0539 | 0.1936 | 0.0918 | 7.25 |
| Br a | 0.1146 | 0.4469 | 0.9668 | 0.0301 | 0.0617 | 0.4060 | 0.1659 | 13.10 |
| Br a | 0.7297 | 0.5404 | 0.1031 | 0.0379 | 0.0573 | 0.3979 | 0.1643 | 12.98 |
| Br a | 0.7894 | 0.5557 | 0.8063 | 0.0334 | 0.0496 | 0.0901 | 0.0577 | 4.56 |
| Br a | 0.4816 | 0.9800 | 0.3314 | 0.0311 | 0.0383 | 0.0634 | 0.0443 | 3.50 |
| Br a | 0.9750 | 0.1361 | 0.7127 | 0.0314 | 0.0439 | 0.0695 | 0.0483 | 3.81 |
| Br a | 0.4372 | 0.3641 | 0.1869 | 0.0375 | 0.0448 | 0.0725 | 0.0516 | 4.07 |
| Br a | 0.2150 | 0.1163 | 0.4806 | 0.0373 | 0.0432 | 0.0583 | 0.0462 | 3.65 |
| Br a | 0.6271 | 0.4144 | 0.9537 | 0.0320 | 0.0491 | 0.1028 | 0.0613 | 4.84 |
| Br a | 0.4055 | 0.6402 | 0.9685 | 0.0359 | 0.0693 | 0.2238 | 0.1097 | 8.66 |
| Br a | 0.1554 | 0.8918 | 0.4958 | 0.0350 | 0.0442 | 0.1027 | 0.0606 | 4.79 |
| Br a | 0.6680 | 0.7432 | 0.5969 | 0.0305 | 0.0580 | 0.0609 | 0.0498 | 3.93 |
| Br a | 0.5005 | 0.7548 | 0.1548 | 0.0307 | 0.0370 | 0.0872 | 0.0516 | 4.08 |
| Br a | 0.0363 | 0.2062 | 0.9006 | 0.0317 | 0.0484 | 0.0630 | 0.0477 | 3.77 |
| Br a | 0.5631 | 0.2800 | 0.3728 | 0.0381 | 0.0409 | 0.0766 | 0.0519 | 4.09 |
| Br a | 0.8481 | 0.5067 | 0.6177 | 0.0203 | 0.0345 | 0.0742 | 0.0430 | 3.40 |
| Br a | 0.1240 | 0.2055 | 0.2898 | 0.0270 | 0.0429 | 0.0757 | 0.0485 | 3.83 |
| Br a | 0.5413 | 0.2829 | 0.8215 | 0.0301 | 0.0403 | 0.0792 | 0.0499 | 3.94 |
| Br a | 0.9168 | 0.6690 | 0.2522 | 0.0284 | 0.0562 | 0.0834 | 0.0560 | 4.42 |
| Br a | 0.0001 | 0.8533 | 0.6890 | 0.0375 | 0.0513 | 0.1674 | 0.0854 | 6.74 |
| Br a | 0.9955 | 0.8109 | 0.0430 | 0.0267 | 0.0319 | 0.0552 | 0.0379 | 3.00 |
| Te a | 0.2602 | 0.2167 | 0.7574 | 0.0256 | 0.0384 | 0.0438 | 0.0359 | 2.83 |
| Te a | 0.7847 | 0.2794 | 0.2273 | 0.0248 | 0.0314 | 0.0490 | 0.0351 | 2.77 |
| Te a | 0.8677 | 0.7231 | 0.7375 | 0.0245 | 0.0407 | 0.0463 | 0.0372 | 2.93 |
| Te a | 0.6844 | 0.8050 | 0.2811 | 0.0245 | 0.0276 | 0.0326 | 0.0282 | 2.23 |
| Te a | 0.4484 | 0.9799 | 0.4943 | 0.0289 | 0.0379 | 0.0637 | 0.0435 | 3.43 |
| Te a | 0.7631 | 0.5473 | 0.9690 | 0.0333 | 0.0426 | 0.1018 | 0.0592 | 4.68 |
| Er a | 0.7676 | 0.1231 | 0.8511 | 0.0290 | 0.0386 | 0.0417 | 0.0364 | 2.88 |
| Er a | 0.2228 | 0.3618 | 0.3261 | 0.0288 | 0.0355 | 0.0440 | 0.0361 | 2.85 |
| Er a | 0.5136 | 0.6035 | 0.5691 | 0.0227 | 0.0256 | 0.0381 | 0.0288 | 2.28 |
| Er a | 0.2648 | 0.8896 | 0.1032 | 0.0218 | 0.0239 | 0.0371 | 0.0276 | 2.18 |
| Er a | 0.7600 | 0.9634 | 0.0138 | 0.0238 | 0.0293 | 0.0371 | 0.0301 | 2.37 |
| Er a | 0.0769 | 0.5165 | 0.4878 | 0.0248 | 0.0290 | 0.0311 | 0.0283 | 2.23 |

| T (K) | Mean U of Cl | Mean U of K | Mean U of Br | Mean U of Te | Mean U of Er |
| --- | --- | --- | --- | --- | --- |
| 0 | 0.0046 | 0.0064 | 0.0038 | 0.0021 | 0.0018 |
| 100 | 0.0151 | 0.0259 | 0.0211 | 0.0135 | 0.0106 |
| 200 | 0.0287 | 0.0503 | 0.0415 | 0.0266 | 0.0209 |
| 300 | 0.0426 | 0.0750 | 0.0620 | 0.0398 | 0.0312 |
| 400 | 0.0566 | 0.0998 | 0.0825 | 0.0531 | 0.0416 |
| 600 | 0.0847 | 0.1494 | 0.1237 | 0.0795 | 0.0623 |
| 900 | 0.1269 | 0.2240 | 0.1855 | 0.1192 | 0.0934 |

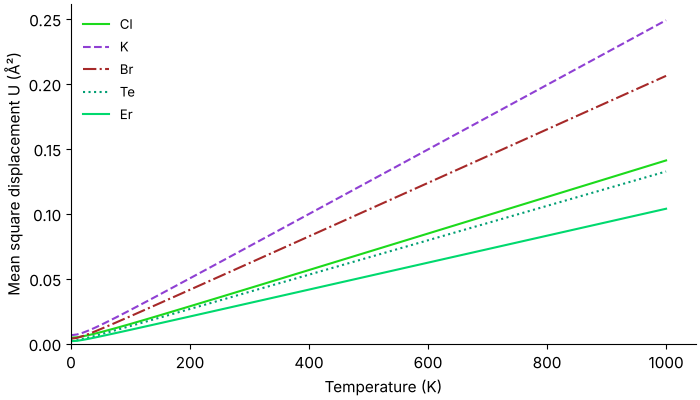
The harmonic mean square displacement along one direction in S542, averaged over directions and over each element's atoms. What remains at 0 K is zero-point motion.

#### The strongest X-ray line, worked through

For 0 2 2, d = 6.1872 Å, so 2θ = 14.30° and sin θ/λ = 0.0808 per Å. Each element's sum is over its atoms in the calculated cell of 58, and holds their phases and thermal factors.

| Element | f (electrons) | Sum, real part | Imaginary part |
| --- | --- | --- | --- |
| Cl | 15.79 | −0.591 | 1.796 |
| K | 17.31 | −0.509 | −1.827 |
| Br | 33.26 | 3.359 | 0.298 |
| Te | 49.35 | 5.123 | 0.056 |
| Er | 65.01 | 2.581 | 0.881 |

Adding f times each sum gives |F| = 518.5 electrons. The line's strength is |F|² times the number of equivalent reflections, 2, times the Lorentz and polarisation factor (1 + cos²2θ)/(sin²θ·cos θ) = 126.1. Neutrons have the same form without the factor 1 + cos²2θ.

#### Lines

From 2θ = 3.1° to 70°, 846 distinct reflections reach 1% of the strongest for X-rays or for neutrons. These are the 150 strongest. Reflections that overlap are listed apart.

| h k l | d (Å) | 2θ (°) | Equivalents | X-ray F (electrons) | X-ray strength (strongest = 100) | Neutron F (fm) | Neutron strength (strongest = 100) |
| --- | --- | --- | --- | --- | --- | --- | --- |
| 0 1 0 | 16.1817 | 5.46 | 2 | 39.5 | 4.0 | 17.5 | 25.0 |
| 0 1 1 | 12.3744 | 7.14 | 2 | 103.3 | 16.2 | 39.0 | 72.7 |
| 0 1 −1 | 12.1415 | 7.27 | 2 | 120.0 | 21.0 | 37.8 | 65.4 |
| 0 0 2 | 9.3855 | 9.42 | 2 | 106.3 | 9.8 | 19.0 | 9.9 |
| 0 1 2 | 8.1873 | 10.80 | 2 | 179.4 | 21.2 | 18.8 | 7.4 |
| 0 1 −2 | 8.0519 | 10.98 | 2 | 227.4 | 32.9 | 38.8 | 30.5 |
| 0 2 1 | 7.4825 | 11.82 | 2 | 262.2 | 37.7 | 50.6 | 44.8 |
| 0 2 −1 | 7.3787 | 11.98 | 2 | 306.0 | 49.9 | 48.9 | 40.6 |
| 1 0 1 | 6.6642 | 13.28 | 2 | 234.7 | 23.8 | 31.0 | 13.4 |
| 1 1 0 | 6.6452 | 13.31 | 2 | 143.3 | 8.8 | 22.7 | 7.1 |
| 1 1 1 | 6.5708 | 13.46 | 2 | 149.2 | 9.4 | 9.5 | 1.2 |
| 0 2 2 | 6.1872 | 14.30 | 2 | 518.5 | 100.0 | 68.0 | 55.5 |
| 1 0 −1 | 6.0961 | 14.52 | 2 | 239.0 | 20.6 | 40.7 | 19.3 |
| 0 2 −2 | 6.0708 | 14.58 | 2 | 427.4 | 65.4 | 54.6 | 34.5 |
| 1 1 −1 | 5.9969 | 14.76 | 2 | 243.6 | 20.7 | 31.9 | 11.4 |
| 0 1 −3 | 5.7986 | 15.27 | 2 | 263.8 | 22.7 | 21.3 | 4.8 |
| 1 −1 2 | 5.2738 | 16.80 | 2 | 189.5 | 9.6 | 34.9 | 10.7 |
| 1 2 −1 | 5.2456 | 16.89 | 2 | 228.3 | 13.8 | 23.8 | 4.9 |
| 1 1 −2 | 5.0870 | 17.42 | 2 | 332.1 | 27.4 | 29.9 | 7.3 |
| 0 2 3 | 4.9963 | 17.74 | 2 | 203.1 | 9.9 | 19.8 | 3.1 |
| 1 0 3 | 4.9490 | 17.91 | 2 | 192.8 | 8.7 | 36.4 | 10.2 |
| 1 1 3 | 4.9254 | 18.00 | 2 | 160.7 | 6.0 | 35.8 | 9.8 |
| 1 −2 1 | 4.7596 | 18.63 | 2 | 201.1 | 8.8 | 43.1 | 13.3 |
| 0 0 4 | 4.6928 | 18.90 | 2 | 285.8 | 17.2 | 37.8 | 9.9 |
| 0 3 −2 | 4.6383 | 19.12 | 2 | 208.1 | 8.9 | 24.5 | 4.1 |
| 1 3 1 | 4.5949 | 19.30 | 2 | 217.1 | 9.5 | 48.7 | 15.8 |
| −1 2 1 | 4.5630 | 19.44 | 2 | 232.0 | 10.7 | 22.9 | 3.4 |
| 1 0 −3 | 4.3031 | 20.62 | 2 | 243.9 | 10.4 | 17.1 | 1.7 |
| 1 1 4 | 4.1252 | 21.52 | 2 | 274.3 | 12.1 | 32.8 | 5.8 |
| −1 1 3 | 4.0658 | 21.84 | 2 | 300.0 | 14.0 | 27.7 | 4.0 |
| 1 3 −2 | 3.9651 | 22.40 | 2 | 263.4 | 10.3 | 15.7 | 1.2 |
| 1 −3 0 | 3.9106 | 22.72 | 2 | 255.3 | 9.4 | 44.0 | 9.4 |
| −1 3 1 | 3.7784 | 23.53 | 2 | 282.8 | 10.7 | 30.9 | 4.3 |
| 1 4 0 | 3.7586 | 23.65 | 2 | 235.9 | 7.3 | 42.8 | 8.2 |
| 1 −3 2 | 3.6984 | 24.04 | 2 | 172.4 | 3.8 | 49.6 | 10.7 |
| 0 1 5 | 3.6726 | 24.21 | 2 | 270.2 | 9.2 | 19.2 | 1.6 |
| 0 1 −5 | 3.6417 | 24.42 | 2 | 267.5 | 8.8 | 25.1 | 2.6 |
| 1 0 −4 | 3.6258 | 24.53 | 2 | 213.7 | 5.6 | 46.1 | 8.9 |
| 1 4 2 | 3.6100 | 24.64 | 2 | 231.8 | 6.5 | 59.2 | 14.5 |
| 1 3 −3 | 3.5274 | 25.23 | 2 | 185.8 | 4.0 | 51.9 | 10.7 |
| 1 0 5 | 3.4954 | 25.46 | 2 | 128.4 | 1.9 | 47.6 | 8.8 |
| 0 4 3 | 3.4274 | 25.98 | 2 | 161.1 | 2.8 | 69.5 | 18.1 |
| 2 0 0 | 3.3806 | 26.34 | 2 | 76.0 | 0.6 | 49.8 | 9.1 |
| 2 1 2 | 3.3799 | 26.35 | 2 | 239.2 | 6.0 | 48.2 | 8.5 |
| 1 4 −2 | 3.3798 | 26.35 | 2 | 235.8 | 5.8 | 81.7 | 24.4 |
| 0 4 −3 | 3.3679 | 26.44 | 2 | 289.0 | 8.7 | 80.7 | 23.6 |
| 2 2 1 | 3.3562 | 26.54 | 2 | 317.7 | 10.5 | 49.7 | 8.9 |
| 1 −1 5 | 3.3455 | 26.62 | 2 | 150.3 | 2.3 | 48.7 | 8.5 |
| 1 2 5 | 3.3378 | 26.69 | 2 | 91.4 | 0.9 | 54.8 | 10.7 |
| 2 0 2 | 3.3321 | 26.73 | 2 | 245.0 | 6.1 | 50.6 | 9.1 |
| 2 2 0 | 3.3226 | 26.81 | 2 | 130.8 | 1.7 | 75.3 | 20.0 |
| 2 2 2 | 3.2854 | 27.12 | 2 | 275.5 | 7.5 | 48.3 | 8.1 |
| 1 −4 0 | 3.2415 | 27.49 | 2 | 248.6 | 5.9 | 68.7 | 15.9 |
| 1 −4 1 | 3.2221 | 27.66 | 2 | 315.5 | 9.4 | 76.1 | 19.2 |
| −1 3 3 | 3.2211 | 27.67 | 2 | 110.4 | 1.2 | 59.3 | 11.7 |
| 2 −1 0 | 3.2040 | 27.82 | 2 | 169.3 | 2.7 | 75.9 | 18.9 |
| −1 4 1 | 3.1670 | 28.15 | 2 | 47.8 | 0.2 | 63.9 | 13.1 |
| 2 −1 2 | 3.1586 | 28.23 | 2 | 484.2 | 21.3 | 96.2 | 29.6 |
| 2 3 1 | 3.1365 | 28.43 | 2 | 305.7 | 8.4 | 54.1 | 9.2 |
| 1 5 0 | 3.1294 | 28.50 | 2 | 318.3 | 9.0 | 58.9 | 10.9 |
| 1 5 1 | 3.1293 | 28.50 | 2 | 348.0 | 10.8 | 65.1 | 13.3 |
| 0 0 6 | 3.1285 | 28.51 | 2 | 199.2 | 3.5 | 60.7 | 11.5 |
| 1 −4 2 | 3.1137 | 28.65 | 2 | 538.3 | 25.5 | 118.0 | 43.3 |
| 1 0 −5 | 3.1038 | 28.74 | 2 | 778.5 | 53.0 | 179.9 | 100.0 |
| 1 4 −3 | 3.0944 | 28.83 | 2 | 154.7 | 2.1 | 55.2 | 9.4 |
| 0 4 4 | 3.0936 | 28.84 | 2 | 241.0 | 5.0 | 120.7 | 44.7 |
| −2 1 1 | 3.0932 | 28.84 | 2 | 143.6 | 1.8 | 63.2 | 12.3 |
| 2 3 2 | 3.0803 | 28.96 | 2 | 294.0 | 7.4 | 53.7 | 8.8 |
| 1 5 2 | 3.0457 | 29.30 | 2 | 586.5 | 28.9 | 137.4 | 56.2 |
| 0 4 −4 | 3.0354 | 29.40 | 2 | 209.9 | 3.7 | 107.4 | 34.1 |
| −1 4 2 | 3.0164 | 29.59 | 2 | 321.3 | 8.5 | 72.2 | 15.2 |
| −1 1 5 | 3.0145 | 29.61 | 2 | 309.2 | 7.8 | 68.1 | 13.6 |
| 2 −1 3 | 3.0129 | 29.63 | 2 | 476.7 | 18.6 | 114.1 | 38.0 |
| 1 0 6 | 3.0033 | 29.72 | 2 | 337.6 | 9.3 | 121.4 | 42.7 |
| 1 1 6 | 3.0031 | 29.73 | 2 | 407.6 | 13.5 | 116.0 | 39.0 |
| 2 3 −1 | 2.9989 | 29.77 | 2 | 211.7 | 3.6 | 67.5 | 13.2 |
| 2 −2 1 | 2.9661 | 30.10 | 2 | 277.4 | 6.1 | 57.6 | 9.4 |
| 2 3 3 | 2.9513 | 30.26 | 2 | 578.0 | 26.2 | 140.6 | 55.4 |
| 1 −4 3 | 2.9406 | 30.37 | 2 | 376.7 | 11.0 | 106.0 | 31.3 |
| 0 5 3 | 2.8974 | 30.84 | 2 | 307.2 | 7.1 | 61.2 | 10.1 |
| 1 5 3 | 2.8968 | 30.84 | 2 | 304.3 | 7.0 | 88.5 | 21.2 |
| −2 2 1 | 2.8636 | 31.21 | 2 | 334.3 | 8.2 | 38.0 | 3.8 |
| 2 4 1 | 2.8611 | 31.24 | 2 | 311.3 | 7.1 | 57.6 | 8.8 |
| 2 −2 3 | 2.7941 | 32.01 | 2 | 449.6 | 14.0 | 93.8 | 22.2 |
| 2 3 4 | 2.7745 | 32.24 | 2 | 194.4 | 2.6 | 61.9 | 9.6 |
| 1 −5 1 | 2.7332 | 32.74 | 2 | 765.3 | 38.7 | 147.7 | 52.8 |
| 2 4 3 | 2.7210 | 32.89 | 2 | 428.0 | 12.0 | 97.1 | 22.6 |
| 1 1 −6 | 2.6846 | 33.35 | 2 | 778.7 | 38.5 | 190.8 | 85.1 |
| 1 −5 2 | 2.6649 | 33.60 | 2 | 290.6 | 5.3 | 76.9 | 13.6 |
| 1 6 1 | 2.6636 | 33.62 | 2 | 402.2 | 10.1 | 97.8 | 22.0 |
| 1 6 0 | 2.6625 | 33.63 | 2 | 325.0 | 6.6 | 78.1 | 14.0 |
| −1 1 6 | 2.6414 | 33.91 | 2 | 406.8 | 10.1 | 103.1 | 24.1 |
| 2 −2 4 | 2.6369 | 33.97 | 2 | 419.2 | 10.7 | 106.1 | 25.4 |
| 2 4 −2 | 2.6228 | 34.16 | 2 | 363.2 | 8.0 | 52.2 | 6.1 |
| 1 6 2 | 2.6125 | 34.30 | 2 | 415.7 | 10.3 | 92.3 | 18.9 |
| 2 4 4 | 2.5817 | 34.72 | 2 | 432.1 | 10.9 | 101.2 | 22.2 |
| 2 5 1 | 2.5794 | 34.75 | 2 | 327.9 | 6.2 | 67.7 | 9.9 |
| 1 −1 7 | 2.5539 | 35.11 | 2 | 399.1 | 9.0 | 54.0 | 6.2 |
| 2 −3 4 | 2.4288 | 36.98 | 2 | 368.6 | 6.9 | 82.1 | 13.0 |
| 1 0 −7 | 2.3815 | 37.74 | 2 | 351.4 | 6.0 | 77.2 | 11.1 |
| −2 2 4 | 2.3774 | 37.81 | 2 | 251.5 | 3.1 | 67.8 | 8.5 |
| 1 −6 0 | 2.3726 | 37.89 | 2 | 456.8 | 10.0 | 84.0 | 13.0 |
| 2 5 4 | 2.3715 | 37.91 | 2 | 306.7 | 4.5 | 74.4 | 10.2 |
| 0 0 8 | 2.3464 | 38.33 | 2 | 394.9 | 7.3 | 89.4 | 14.5 |
| −1 1 7 | 2.3421 | 38.40 | 2 | 340.9 | 5.4 | 80.3 | 11.6 |
| 1 7 0 | 2.3084 | 38.99 | 2 | 433.0 | 8.5 | 94.0 | 15.5 |
| 2 5 −3 | 2.2756 | 39.57 | 2 | 477.0 | 9.9 | 85.5 | 12.5 |
| −2 4 3 | 2.1812 | 41.36 | 2 | 395.0 | 6.2 | 78.3 | 9.7 |
| 2 −4 5 | 2.1105 | 42.81 | 2 | 397.9 | 5.8 | 81.6 | 9.9 |
| 0 5 7 | 2.0846 | 43.37 | 2 | 398.9 | 5.7 | 105.8 | 16.3 |
| 1 −7 1 | 2.0767 | 43.54 | 2 | 382.3 | 5.1 | 96.4 | 13.4 |
| −2 4 4 | 2.0675 | 43.75 | 2 | 314.6 | 3.4 | 90.0 | 11.6 |
| −3 1 2 | 2.0667 | 43.77 | 2 | 375.7 | 4.9 | 100.9 | 14.5 |
| 3 0 5 | 2.0634 | 43.84 | 2 | 366.2 | 4.7 | 90.5 | 11.7 |
| 3 4 4 | 2.0479 | 44.19 | 2 | 476.3 | 7.7 | 104.7 | 15.4 |
| 0 5 −7 | 2.0457 | 44.24 | 2 | 299.7 | 3.1 | 82.5 | 9.6 |
| 1 −7 2 | 2.0452 | 44.25 | 2 | 339.5 | 3.9 | 76.6 | 8.2 |
| 3 3 5 | 2.0416 | 44.33 | 2 | 298.9 | 3.0 | 84.4 | 10.0 |
| 1 8 1 | 2.0347 | 44.49 | 2 | 463.6 | 7.2 | 114.2 | 18.1 |
| 0 4 −8 | 2.0130 | 45.00 | 2 | 375.1 | 4.6 | 105.8 | 15.3 |
| 1 8 2 | 2.0127 | 45.00 | 2 | 352.0 | 4.1 | 92.9 | 11.8 |
| 3 4 −2 | 2.0124 | 45.01 | 2 | 439.7 | 6.3 | 110.4 | 16.6 |
| 3 −1 5 | 2.0061 | 45.16 | 2 | 320.7 | 3.3 | 84.6 | 9.7 |
| 3 −2 4 | 1.9980 | 45.35 | 2 | 397.1 | 5.1 | 92.7 | 11.6 |
| 1 3 9 | 1.9849 | 45.67 | 2 | 388.4 | 4.8 | 93.5 | 11.6 |
| −3 2 2 | 1.9824 | 45.73 | 2 | 336.7 | 3.6 | 80.4 | 8.6 |
| −3 1 3 | 1.9812 | 45.76 | 2 | 428.8 | 5.8 | 111.5 | 16.5 |
| 1 −2 9 | 1.9778 | 45.84 | 2 | 320.2 | 3.2 | 84.0 | 9.3 |
| 3 4 5 | 1.9730 | 45.96 | 2 | 341.2 | 3.6 | 96.6 | 12.3 |
| 3 0 6 | 1.9630 | 46.21 | 2 | 353.9 | 3.9 | 79.6 | 8.2 |
| 3 2 −4 | 1.9366 | 46.88 | 2 | 387.0 | 4.5 | 83.7 | 8.9 |
| 3 4 −3 | 1.9309 | 47.02 | 2 | 314.5 | 2.9 | 94.4 | 11.2 |
| 0 5 8 | 1.9172 | 47.38 | 2 | 481.3 | 6.7 | 130.6 | 21.3 |
| 3 −1 6 | 1.9131 | 47.49 | 2 | 393.6 | 4.5 | 103.0 | 13.2 |
| 1 4 9 | 1.9023 | 47.77 | 2 | 322.8 | 3.0 | 80.6 | 8.0 |
| 1 −3 9 | 1.8935 | 48.01 | 2 | 348.8 | 3.4 | 83.4 | 8.5 |
| 3 4 6 | 1.8864 | 48.20 | 2 | 347.0 | 3.4 | 86.2 | 9.0 |
| 0 5 −8 | 1.8825 | 48.31 | 2 | 406.1 | 4.6 | 93.6 | 10.6 |
| 1 −8 2 | 1.8268 | 49.88 | 2 | 371.6 | 3.6 | 104.4 | 12.5 |
| 1 −8 3 | 1.7884 | 51.03 | 2 | 326.9 | 2.6 | 92.7 | 9.5 |
| 2 −5 7 | 1.7509 | 52.20 | 2 | 241.8 | 1.4 | 105.8 | 11.9 |
| 1 4 10 | 1.7472 | 52.32 | 2 | 395.1 | 3.6 | 118.5 | 14.8 |
| 2 7 −5 | 1.7426 | 52.47 | 2 | 580.2 | 7.8 | 157.4 | 26.1 |
| −2 6 5 | 1.6887 | 54.28 | 2 | 527.6 | 5.9 | 137.5 | 18.8 |
| 0 7 8 | 1.6628 | 55.20 | 2 | 361.0 | 2.7 | 92.8 | 8.4 |
| −2 7 4 | 1.6292 | 56.43 | 2 | 362.5 | 2.6 | 107.5 | 10.8 |
| 1 −3 11 | 1.6037 | 57.41 | 2 | 324.3 | 2.0 | 92.9 | 7.9 |
| 0 8 −7 | 1.6001 | 57.55 | 2 | 464.0 | 4.0 | 116.9 | 12.4 |
| 2 −1 11 | 1.5933 | 57.82 | 2 | 449.5 | 3.7 | 118.1 | 12.6 |
| 2 1 −11 | 1.4459 | 64.38 | 2 | 554.0 | 4.5 | 136.4 | 14.3 |

### Limits

As a test, six supercells were drawn from the harmonic phonons' own distribution of displacements, with zero-point motion. This is the rms force that the harmonic constants miss in them, as a share of the whole, at the first of 100, 300 and 600 K where it passes 40%. The test's supercell is smaller than the phonons', and has harmonic constants of its own. A large share need not shift an element's mean frequency much.

| T (K) | All atoms of S542 | Cl | K | Br | Te | Er |
| --- | --- | --- | --- | --- | --- | --- |
| 300 | 36% | 34% | 41% | 38% | 38% | 29% |
| 600 | 48% | 49% | 71% | 50% | 42% | 41% |

Texture, absorption, anomalous scattering and diffuse scattering are left out. With the force constants interpolated between the supercell's own wave vectors, S542 has imaginary modes down to 0.12i THz, which are left out of any sum that meets them. At q = (0, 1/2, 1/2) in the conventional cell's reciprocal axes, interpolation gives 0.12i THz, and a supercell that holds that wave vector gives 0.19 THz. So that mode is an artefact of the interpolation. In S542 48% of the rms force at 600 K isn't harmonic, so its values at that temperature and above are rough. For K in S542 41% of the rms force isn't harmonic at 300 K, so that element's motion is rough from there. No separate long-range electric term is added to the phonons, so the splitting of longitudinal from transverse optical modes is missing at Γ and rough near it.

## Local structure and the atoms' vibrations of polymorph S542

The phonons here are calculated in the learned interatomic potential that was used for the structure search.

Total scattering and X-ray absorption fine structure see distances between atoms, blurred by vibration. Neighbours tend to move together, so the blur is less than their separate motions would give. For two atoms joined by the unit vector d, the mean square relative displacement is σ² = d·U₁·d + d·U₂·d − 2⟨(d·u₁)(d·u₂)⟩, where U is an atom's own mean square displacement and the last term is summed over all the phonons with their phases.

### Polymorph S542

The phonons are the learned potential's, from a supercell of 1102 atoms and a mesh of 12×6×4 wave vectors. Distances are those of its static structure, with no thermal expansion.

#### Near contacts

Each row is a set of contacts that symmetry makes equal, in the first shell of its two elements. Two elements are listed if their shortest distance is within 1.25 times the larger of their nearest-neighbour distances. A shell ends at the widest gap in their distances that begins within 1.35 times the shortest. σ² is in Å². The last column is the share of the two atoms' separate motion at 300 K that their moving together removes.

| Pair | Length (Å) | In the primitive cell | σ² at 20 K | σ² at 100 K | σ² at 200 K | σ² at 300 K | σ² at 450 K | σ² at 600 K | Correlation |
| --- | --- | --- | --- | --- | --- | --- | --- | --- | --- |
| K–Cl | 3.003 | 1 | 0.0055 | 0.0073 | 0.0117 | 0.0167 | 0.0244 | 0.0323 | 82% |
| K–Cl | 3.028 | 1 | 0.0056 | 0.0077 | 0.0126 | 0.0181 | 0.0265 | 0.0351 | 77% |
| Te–Cl | 3.139 | 1 | 0.0054 | 0.0098 | 0.0177 | 0.0259 | 0.0385 | 0.0511 | 61% |
| Te–Cl | 3.146 | 1 | 0.0056 | 0.0109 | 0.0198 | 0.0291 | 0.0433 | 0.0575 | 66% |
| Er–Cl | 2.558 | 1 | 0.0023 | 0.0025 | 0.0034 | 0.0046 | 0.0065 | 0.0085 | 91% |
| Er–Cl | 2.563 | 1 | 0.0023 | 0.0025 | 0.0035 | 0.0046 | 0.0066 | 0.0086 | 90% |
| Er–Cl | 2.590 | 1 | 0.0024 | 0.0027 | 0.0037 | 0.0050 | 0.0072 | 0.0094 | 93% |
| Er–Cl | 2.596 | 1 | 0.0025 | 0.0027 | 0.0038 | 0.0051 | 0.0073 | 0.0096 | 93% |
| Er–Cl | 2.599 | 1 | 0.0024 | 0.0027 | 0.0037 | 0.0050 | 0.0072 | 0.0094 | 92% |
| Er–Cl | 2.603 | 1 | 0.0024 | 0.0027 | 0.0037 | 0.0051 | 0.0072 | 0.0094 | 91% |
| Er–Cl | 2.618 | 1 | 0.0026 | 0.0028 | 0.0040 | 0.0055 | 0.0078 | 0.0102 | 90% |
| Er–Cl | 2.619 | 1 | 0.0025 | 0.0028 | 0.0039 | 0.0053 | 0.0076 | 0.0100 | 91% |
| Er–Cl | 2.633 | 1 | 0.0026 | 0.0029 | 0.0041 | 0.0056 | 0.0080 | 0.0105 | 90% |
| Er–Cl | 2.637 | 1 | 0.0027 | 0.0030 | 0.0043 | 0.0059 | 0.0084 | 0.0111 | 91% |
| Er–Cl | 2.646 | 1 | 0.0027 | 0.0030 | 0.0044 | 0.0060 | 0.0086 | 0.0113 | 90% |
| Er–Cl | 2.652 | 1 | 0.0027 | 0.0031 | 0.0044 | 0.0061 | 0.0087 | 0.0114 | 88% |
| Er–Cl | 2.668 | 1 | 0.0028 | 0.0031 | 0.0046 | 0.0063 | 0.0091 | 0.0119 | 87% |
| Er–Cl | 2.677 | 1 | 0.0028 | 0.0032 | 0.0047 | 0.0065 | 0.0094 | 0.0124 | 87% |
| K–Br | 3.167 | 1 | 0.0050 | 0.0080 | 0.0139 | 0.0202 | 0.0299 | 0.0397 | 84% |
| K–Br | 3.209 | 1 | 0.0054 | 0.0087 | 0.0152 | 0.0221 | 0.0328 | 0.0435 | 77% |
| K–Br | 3.277 | 1 | 0.0069 | 0.0137 | 0.0251 | 0.0370 | 0.0551 | 0.0733 | 79% |
| K–Br | 3.323 | 1 | 0.0072 | 0.0138 | 0.0254 | 0.0375 | 0.0558 | 0.0742 | 70% |
| K–Br | 3.456 | 1 | 0.0093 | 0.0217 | 0.0411 | 0.0610 | 0.0911 | 0.1213 | 50% |
| K–Br | 3.456 | 1 | 0.0077 | 0.0162 | 0.0302 | 0.0446 | 0.0665 | 0.0885 | 47% |
| K–Br | 3.480 | 1 | 0.0082 | 0.0180 | 0.0337 | 0.0499 | 0.0745 | 0.0991 | 47% |
| K–Br | 3.491 | 1 | 0.0121 | 0.0338 | 0.0653 | 0.0973 | 0.1455 | 0.1937 | 57% |
| K–Br | 3.540 | 1 | 0.0087 | 0.0216 | 0.0410 | 0.0608 | 0.0908 | 0.1209 | 48% |
| K–Br | 3.608 | 1 | 0.0128 | 0.0371 | 0.0720 | 0.1073 | 0.1606 | 0.2139 | 47% |
| K–Br | 3.619 | 1 | 0.0088 | 0.0217 | 0.0411 | 0.0611 | 0.0912 | 0.1214 | 34% |
| K–Br | 3.671 | 1 | 0.0130 | 0.0400 | 0.0779 | 0.1162 | 0.1738 | 0.2315 | 6% |
| K–Br | 3.728 | 1 | 0.0191 | 0.0702 | 0.1381 | 0.2065 | 0.3094 | 0.4123 | −18% |
| K–Br | 3.753 | 1 | 0.0137 | 0.0427 | 0.0832 | 0.1241 | 0.1858 | 0.2475 | 18% |
| K–Br | 3.777 | 1 | 0.0153 | 0.0488 | 0.0954 | 0.1424 | 0.2132 | 0.2840 | 33% |
| K–Br | 3.810 | 1 | 0.0155 | 0.0506 | 0.0989 | 0.1477 | 0.2211 | 0.2946 | 22% |
| Te–Br | 2.450 | 1 | 0.0013 | 0.0014 | 0.0018 | 0.0024 | 0.0034 | 0.0044 | 96% |
| Te–Br | 2.456 | 1 | 0.0013 | 0.0014 | 0.0019 | 0.0025 | 0.0035 | 0.0046 | 97% |
| Te–Br | 2.468 | 1 | 0.0014 | 0.0015 | 0.0020 | 0.0026 | 0.0037 | 0.0048 | 96% |
| Te–Br | 2.477 | 1 | 0.0014 | 0.0015 | 0.0020 | 0.0027 | 0.0038 | 0.0050 | 97% |
| Te–Br | 2.480 | 1 | 0.0014 | 0.0016 | 0.0022 | 0.0029 | 0.0042 | 0.0054 | 97% |
| Te–Br | 2.482 | 1 | 0.0014 | 0.0016 | 0.0022 | 0.0029 | 0.0042 | 0.0054 | 96% |
| Te–Br | 2.490 | 1 | 0.0014 | 0.0016 | 0.0021 | 0.0029 | 0.0041 | 0.0054 | 96% |
| Te–Br | 2.491 | 1 | 0.0014 | 0.0016 | 0.0021 | 0.0029 | 0.0041 | 0.0054 | 96% |
| Te–Br | 2.492 | 1 | 0.0015 | 0.0016 | 0.0022 | 0.0030 | 0.0043 | 0.0057 | 96% |
| Te–Br | 2.492 | 1 | 0.0015 | 0.0016 | 0.0022 | 0.0030 | 0.0043 | 0.0056 | 95% |
| Te–Br | 2.494 | 1 | 0.0014 | 0.0016 | 0.0022 | 0.0030 | 0.0043 | 0.0056 | 94% |
| Te–Br | 2.504 | 1 | 0.0015 | 0.0017 | 0.0023 | 0.0031 | 0.0045 | 0.0059 | 94% |
| Te–Br | 2.516 | 1 | 0.0016 | 0.0018 | 0.0027 | 0.0037 | 0.0053 | 0.0070 | 94% |
| Te–Br | 2.525 | 1 | 0.0016 | 0.0018 | 0.0026 | 0.0035 | 0.0050 | 0.0066 | 93% |
| Te–Br | 2.626 | 1 | 0.0018 | 0.0022 | 0.0033 | 0.0047 | 0.0068 | 0.0089 | 95% |
| Te–Br | 2.639 | 1 | 0.0019 | 0.0024 | 0.0037 | 0.0052 | 0.0075 | 0.0099 | 97% |
| Te–Br | 2.660 | 1 | 0.0019 | 0.0023 | 0.0035 | 0.0050 | 0.0072 | 0.0095 | 95% |
| Te–Br | 2.662 | 1 | 0.0019 | 0.0024 | 0.0038 | 0.0053 | 0.0078 | 0.0103 | 97% |
| Te–Br | 2.678 | 1 | 0.0021 | 0.0027 | 0.0043 | 0.0062 | 0.0091 | 0.0120 | 93% |
| Te–Br | 2.706 | 1 | 0.0022 | 0.0030 | 0.0049 | 0.0070 | 0.0103 | 0.0136 | 92% |
| Te–Br | 2.750 | 1 | 0.0023 | 0.0032 | 0.0053 | 0.0077 | 0.0113 | 0.0149 | 90% |
| Te–Br | 2.793 | 1 | 0.0024 | 0.0036 | 0.0061 | 0.0089 | 0.0131 | 0.0173 | 90% |
| Te–Br | 2.948 | 1 | 0.0027 | 0.0040 | 0.0069 | 0.0101 | 0.0149 | 0.0197 | 81% |
| Te–Br | 2.958 | 1 | 0.0028 | 0.0044 | 0.0077 | 0.0112 | 0.0166 | 0.0221 | 81% |
| Te–Br | 2.968 | 1 | 0.0028 | 0.0043 | 0.0074 | 0.0108 | 0.0160 | 0.0212 | 87% |
| Te–Br | 2.985 | 1 | 0.0029 | 0.0045 | 0.0078 | 0.0114 | 0.0169 | 0.0224 | 85% |
| Te–Br | 3.026 | 1 | 0.0035 | 0.0065 | 0.0119 | 0.0175 | 0.0260 | 0.0346 | 79% |
| Te–Br | 3.032 | 1 | 0.0035 | 0.0065 | 0.0118 | 0.0174 | 0.0259 | 0.0344 | 74% |
| Te–Br | 3.042 | 1 | 0.0034 | 0.0064 | 0.0116 | 0.0170 | 0.0253 | 0.0337 | 82% |
| Te–Br | 3.051 | 1 | 0.0035 | 0.0066 | 0.0121 | 0.0179 | 0.0266 | 0.0353 | 77% |
| Te–Br | 3.063 | 1 | 0.0038 | 0.0073 | 0.0134 | 0.0197 | 0.0294 | 0.0391 | 68% |
| Te–Br | 3.166 | 1 | 0.0050 | 0.0123 | 0.0234 | 0.0348 | 0.0520 | 0.0692 | 57% |
| Er–Br | 2.688 | 1 | 0.0018 | 0.0022 | 0.0034 | 0.0048 | 0.0070 | 0.0093 | 92% |
| Er–Br | 2.710 | 1 | 0.0018 | 0.0023 | 0.0035 | 0.0050 | 0.0073 | 0.0096 | 93% |
| Er–Br | 2.715 | 1 | 0.0018 | 0.0023 | 0.0036 | 0.0051 | 0.0075 | 0.0099 | 93% |
| Er–Br | 2.716 | 1 | 0.0019 | 0.0024 | 0.0038 | 0.0055 | 0.0080 | 0.0106 | 92% |
| Er–Br | 2.725 | 1 | 0.0019 | 0.0024 | 0.0038 | 0.0054 | 0.0078 | 0.0104 | 93% |
| Er–Br | 2.730 | 1 | 0.0019 | 0.0024 | 0.0038 | 0.0054 | 0.0079 | 0.0104 | 93% |
| Er–Br | 2.737 | 1 | 0.0019 | 0.0024 | 0.0037 | 0.0053 | 0.0078 | 0.0103 | 92% |
| Er–Br | 2.738 | 1 | 0.0019 | 0.0024 | 0.0037 | 0.0053 | 0.0078 | 0.0102 | 91% |
| Er–Br | 2.752 | 1 | 0.0019 | 0.0024 | 0.0038 | 0.0054 | 0.0079 | 0.0104 | 90% |
| Er–Br | 2.756 | 1 | 0.0019 | 0.0025 | 0.0039 | 0.0056 | 0.0082 | 0.0108 | 91% |
| Er–Br | 2.766 | 1 | 0.0020 | 0.0025 | 0.0040 | 0.0058 | 0.0084 | 0.0112 | 90% |
| Er–Br | 2.779 | 1 | 0.0020 | 0.0026 | 0.0042 | 0.0060 | 0.0088 | 0.0117 | 91% |
| Er–Br | 2.788 | 1 | 0.0020 | 0.0026 | 0.0043 | 0.0061 | 0.0089 | 0.0118 | 88% |
| Er–Br | 2.792 | 1 | 0.0020 | 0.0026 | 0.0043 | 0.0061 | 0.0089 | 0.0118 | 89% |
| Er–Br | 2.796 | 1 | 0.0021 | 0.0028 | 0.0045 | 0.0064 | 0.0094 | 0.0125 | 89% |
| Er–Br | 2.798 | 1 | 0.0021 | 0.0028 | 0.0045 | 0.0065 | 0.0096 | 0.0126 | 89% |
| Er–Br | 2.800 | 1 | 0.0021 | 0.0028 | 0.0045 | 0.0065 | 0.0095 | 0.0126 | 90% |
| Er–Br | 2.829 | 1 | 0.0022 | 0.0031 | 0.0051 | 0.0073 | 0.0108 | 0.0143 | 90% |
| Er–Br | 2.836 | 1 | 0.0023 | 0.0033 | 0.0056 | 0.0081 | 0.0119 | 0.0157 | 87% |
| Er–Br | 2.848 | 1 | 0.0024 | 0.0034 | 0.0058 | 0.0083 | 0.0123 | 0.0163 | 87% |
| Er–Br | 2.853 | 1 | 0.0024 | 0.0035 | 0.0059 | 0.0085 | 0.0126 | 0.0167 | 89% |
| Er–Br | 2.869 | 1 | 0.0024 | 0.0036 | 0.0062 | 0.0090 | 0.0133 | 0.0176 | 88% |

Where a shell is narrow, a measurement sees its thermal σ² and the static variance of its lengths added together. By kind, and split at any gap of over 0.2 Å, these are:

| Pair | Contacts in the primitive cell | Mean length (Å) | Static variance (Å²) | Thermal σ² at 20 K (Å²) | At 300 K | Range of lengths (Å) | Range of σ² at 300 K |
| --- | --- | --- | --- | --- | --- | --- | --- |
| K–Cl | 2 | 3.016 | 0.0002 | 0.0055 | 0.0174 | 3.003 to 3.028 | 0.0167 to 0.0181 |
| Te–Cl | 2 | 3.143 | 0.0000 | 0.0055 | 0.0275 | 3.139 to 3.146 | 0.0259 to 0.0291 |
| Er–Cl | 14 | 2.619 | 0.0012 | 0.0025 | 0.0055 | 2.558 to 2.677 | 0.0046 to 0.0065 |
| K–Br | 16 | 3.523 | 0.0386 | 0.0105 | 0.0835 | 3.167 to 3.810 | 0.0202 to 0.2065 |
| Te–Br | 32 | 2.705 | 0.0547 | 0.0022 | 0.0081 | 2.450 to 3.166 | 0.0024 to 0.0348 |
| Er–Br | 22 | 2.774 | 0.0026 | 0.0020 | 0.0062 | 2.688 to 2.869 | 0.0048 to 0.0090 |

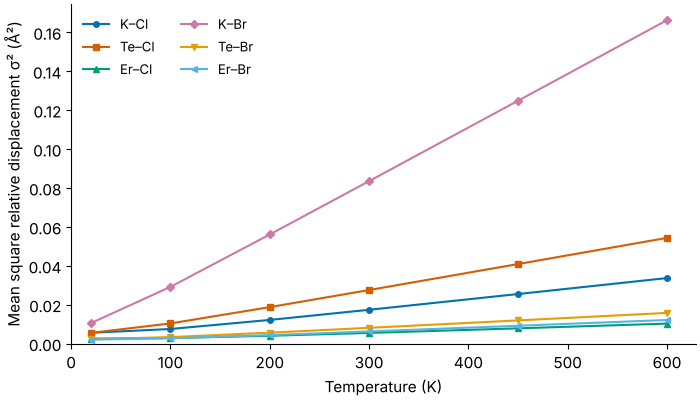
The mean σ² of each kind of near contact in S542. A stiff bond has a small value that rises slowly.

#### Pair distribution

Every pair within 13.5 Å adds a Gaussian of variance σ² at its distance. With ρᵢⱼ(r) the pairs of two elements per Å and per atom, each counted from both of its atoms, ρ the atoms per Å³ and w an element's weight, G(r) = Σ wᵢ·wⱼ·ρᵢⱼ(r)/(⟨w⟩²·r) − 4πr·ρ. Here ρ = 1/34.710. For X-rays w is taken as the atomic number, and for neutrons it is the natural element's scattering length in pymatgen's table. At 300 K, in 1/Å²:

| r (Å) | X-rays | neutrons |
| --- | --- | --- |
| 1.20 | −0.43 | −0.43 |
| 1.30 | −0.47 | −0.47 |
| 1.40 | −0.51 | −0.51 |
| 1.50 | −0.54 | −0.54 |
| 1.60 | −0.58 | −0.58 |
| 1.70 | −0.62 | −0.62 |
| 1.80 | −0.65 | −0.65 |
| 1.90 | −0.69 | −0.69 |
| 2.00 | −0.72 | −0.72 |
| 2.10 | −0.76 | −0.76 |
| 2.20 | −0.80 | −0.80 |
| 2.30 | −0.83 | −0.83 |
| 2.40 | −0.25 | −0.48 |
| 2.50 | 1.16 | 0.66 |
| 2.60 | 0.85 | 1.02 |
| 2.70 | 1.69 | 1.16 |
| 2.80 | 1.27 | 0.48 |
| 2.90 | 0.12 | −0.28 |
| 3.00 | −0.40 | −0.58 |
| 3.10 | −0.62 | −0.68 |
| 3.20 | −0.75 | −0.72 |
| 3.30 | −0.71 | −0.59 |
| 3.40 | −0.47 | −0.18 |
| 3.50 | −0.03 | 0.49 |
| 3.60 | 0.43 | 1.19 |
| 3.70 | 0.69 | 1.60 |
| 3.80 | 0.77 | 1.64 |
| 3.90 | 0.87 | 1.44 |
| 4.00 | 0.87 | 1.05 |
| 4.10 | 0.44 | 0.50 |
| 4.20 | −0.19 | −0.05 |
| 4.30 | −0.61 | −0.44 |
| 4.40 | −0.75 | −0.63 |
| 4.50 | −0.72 | −0.69 |
| 4.60 | −0.58 | −0.66 |
| 4.70 | −0.38 | −0.55 |
| 4.80 | −0.20 | −0.44 |
| 4.90 | −0.10 | −0.37 |
| 5.00 | −0.12 | −0.39 |
| 5.10 | −0.24 | −0.44 |
| 5.20 | −0.36 | −0.41 |
| 5.30 | −0.39 | −0.32 |
| 5.40 | −0.34 | −0.23 |
| 5.50 | −0.33 | −0.28 |
| 5.60 | −0.43 | −0.45 |
| 5.70 | −0.46 | −0.53 |
| 5.80 | −0.37 | −0.46 |
| 5.90 | −0.17 | −0.29 |
| 6.00 | 0.12 | −0.03 |
| 6.10 | 0.41 | 0.23 |
| 6.20 | 0.58 | 0.38 |
| 6.30 | 0.57 | 0.42 |
| 6.40 | 0.45 | 0.41 |
| 6.50 | 0.34 | 0.44 |
| 6.60 | 0.34 | 0.55 |
| 6.70 | 0.46 | 0.70 |
| 6.80 | 0.62 | 0.81 |
| 6.90 | 0.66 | 0.79 |
| 7.00 | 0.52 | 0.61 |
| 7.10 | 0.26 | 0.35 |
| 7.20 | 0.00 | 0.08 |
| 7.30 | −0.20 | −0.13 |
| 7.40 | −0.31 | −0.27 |
| 7.50 | −0.35 | −0.35 |
| 7.60 | −0.35 | −0.38 |
| 7.70 | −0.32 | −0.40 |
| 7.80 | −0.30 | −0.41 |
| 7.90 | −0.26 | −0.41 |
| 8.00 | −0.21 | −0.38 |

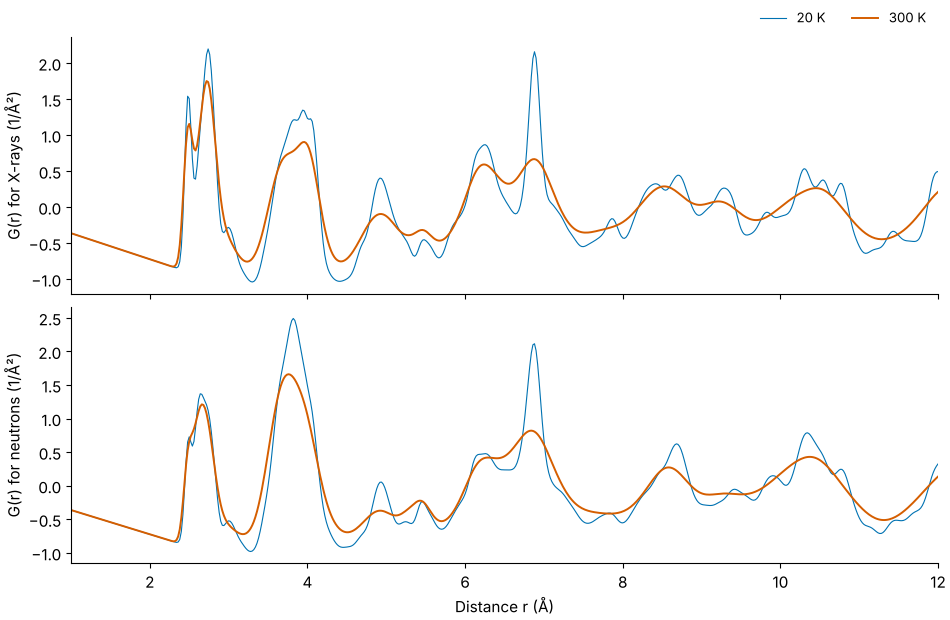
The reduced pair distribution function of S542 at 20 and 300 K, weighted for X-rays and for neutrons. The peaks' widths come from harmonic vibration alone, with no instrument's blur.

#### Kinetic energies and isotopes

An atom's kinetic energy K is half of its share of every mode's energy, and its mean force constant is its mass times its mean square angular frequency. K exceeds the classical 3kT/2 by an amount that, when hot, goes as the force constant over the mass, so among one element's sites the stiffest draws the heavy isotopes most. Modes too soft to count elsewhere are given their classical energy here. For a nominal isotope one unit heavier than the element's mean mass m, whether or not it has one, ln β = (K/kT − 3/2)/(m + 1), to first order in the mass. For the first site below at 300 K that is (40.709/25.852 − 1.5)/(35.45 + 1) = 2.05×10⁻³. Between two phases at equilibrium the difference of their 1000 ln β is the vibrational part of the fractionation, per thousand. In the heaviest elements the nucleus's size matters more.

| Element | Atoms | Nearest neighbour (Å) | K at 20 K (meV) | K at 300 K | K at 600 K | Force constant (N/m) | 1000 ln β at 300 K | At 600 K |
| --- | --- | --- | --- | --- | --- | --- | --- | --- |
| Cl | 1 | 2.558 | 13.097 | 40.709 | 78.537 | 55 | 2.05 | 0.52 |
| Cl | 1 | 2.563 | 13.004 | 40.691 | 78.527 | 55 | 2.03 | 0.52 |
| Cl | 1 | 2.599 | 15.592 | 41.254 | 78.812 | 71 | 2.63 | 0.67 |
| Cl | 1 | 2.618 | 16.106 | 41.360 | 78.866 | 74 | 2.74 | 0.69 |
| Cl | 1 | 2.603 | 15.805 | 41.290 | 78.830 | 72 | 2.67 | 0.68 |
| Cl | 1 | 2.590 | 15.868 | 41.353 | 78.863 | 74 | 2.73 | 0.69 |
| Cl | 1 | 2.596 | 15.542 | 41.253 | 78.812 | 71 | 2.63 | 0.67 |
| Cl | 1 | 2.619 | 16.316 | 41.394 | 78.883 | 75 | 2.78 | 0.70 |
| K | 1 | 3.003 | 8.673 | 39.569 | 77.954 | 25 | 0.76 | 0.19 |
| K | 1 | 3.028 | 9.038 | 39.572 | 77.955 | 25 | 0.77 | 0.19 |
| Br | 1 | 2.494 | 9.655 | 39.965 | 78.157 | 77 | 0.57 | 0.14 |
| Br | 1 | 2.456 | 9.523 | 40.013 | 78.183 | 80 | 0.59 | 0.15 |
| Br | 1 | 2.450 | 10.241 | 40.137 | 78.246 | 88 | 0.65 | 0.16 |
| Br | 1 | 2.504 | 9.307 | 39.897 | 78.123 | 72 | 0.54 | 0.14 |
| Br | 1 | 2.725 | 9.219 | 39.680 | 78.010 | 58 | 0.43 | 0.11 |
| Br | 1 | 2.730 | 9.259 | 39.691 | 78.015 | 58 | 0.44 | 0.11 |
| Br | 1 | 2.752 | 9.881 | 39.808 | 78.074 | 66 | 0.49 | 0.12 |
| Br | 1 | 2.756 | 10.259 | 39.859 | 78.100 | 69 | 0.52 | 0.13 |
| Br | 1 | 2.737 | 10.077 | 39.849 | 78.095 | 68 | 0.51 | 0.13 |
| Br | 1 | 2.738 | 10.106 | 39.852 | 78.097 | 69 | 0.51 | 0.13 |
| Br | 1 | 2.525 | 10.040 | 39.956 | 78.152 | 76 | 0.56 | 0.14 |
| Br | 1 | 2.516 | 9.784 | 39.921 | 78.134 | 73 | 0.55 | 0.14 |
| Br | 1 | 2.491 | 9.156 | 39.873 | 78.111 | 71 | 0.52 | 0.13 |
| Br | 1 | 2.490 | 9.343 | 39.899 | 78.124 | 72 | 0.54 | 0.14 |
| Br | 1 | 2.492 | 9.698 | 39.953 | 78.151 | 76 | 0.56 | 0.14 |
| Br | 1 | 2.660 | 8.839 | 39.659 | 78.000 | 56 | 0.42 | 0.11 |
| Br | 1 | 2.662 | 8.828 | 39.667 | 78.004 | 57 | 0.43 | 0.11 |
| Br | 1 | 2.480 | 9.533 | 39.964 | 78.157 | 76 | 0.57 | 0.14 |
| Br | 1 | 3.026 | 8.116 | 39.410 | 77.873 | 40 | 0.30 | 0.08 |
| Br | 1 | 3.032 | 7.887 | 39.372 | 77.854 | 38 | 0.28 | 0.07 |
| Br | 1 | 2.706 | 9.591 | 39.742 | 78.041 | 62 | 0.46 | 0.12 |
| Br | 1 | 2.678 | 9.741 | 39.780 | 78.060 | 64 | 0.48 | 0.12 |
| Br | 1 | 2.477 | 10.056 | 40.030 | 78.190 | 81 | 0.60 | 0.15 |
| Br | 1 | 2.468 | 10.223 | 40.094 | 78.224 | 85 | 0.63 | 0.16 |
| Br | 1 | 2.639 | 8.212 | 39.564 | 77.952 | 50 | 0.38 | 0.09 |
| Br | 1 | 2.626 | 8.891 | 39.662 | 78.001 | 57 | 0.42 | 0.11 |
| Br | 1 | 2.716 | 8.351 | 39.546 | 77.943 | 49 | 0.37 | 0.09 |
| Br | 1 | 2.688 | 9.068 | 39.694 | 78.018 | 59 | 0.44 | 0.11 |
| Br | 1 | 2.715 | 9.216 | 39.684 | 78.012 | 58 | 0.43 | 0.11 |
| Br | 1 | 2.710 | 9.049 | 39.664 | 78.002 | 57 | 0.42 | 0.11 |
| Br | 1 | 2.766 | 10.221 | 39.873 | 78.107 | 70 | 0.52 | 0.13 |
| Br | 1 | 2.793 | 9.262 | 39.663 | 78.001 | 56 | 0.42 | 0.11 |
| Br | 1 | 2.750 | 9.435 | 39.706 | 78.023 | 59 | 0.44 | 0.11 |
| Br | 1 | 2.492 | 9.398 | 39.917 | 78.133 | 73 | 0.54 | 0.14 |
| Br | 1 | 2.482 | 9.353 | 39.930 | 78.140 | 74 | 0.55 | 0.14 |
| Br | 1 | 2.779 | 9.813 | 39.783 | 78.062 | 64 | 0.48 | 0.12 |
| Te | 1 | 2.490 | 13.287 | 40.721 | 78.540 | 200 | 0.58 | 0.15 |
| Te | 1 | 2.491 | 13.298 | 40.732 | 78.546 | 201 | 0.59 | 0.15 |
| Te | 1 | 2.456 | 12.666 | 40.696 | 78.530 | 198 | 0.58 | 0.15 |
| Te | 1 | 2.450 | 12.766 | 40.694 | 78.529 | 198 | 0.58 | 0.15 |
| Te | 1 | 2.477 | 12.892 | 40.697 | 78.529 | 198 | 0.58 | 0.15 |
| Te | 1 | 2.468 | 13.020 | 40.741 | 78.552 | 202 | 0.59 | 0.15 |
| Er | 1 | 2.590 | 9.935 | 39.935 | 78.141 | 156 | 0.27 | 0.07 |
| Er | 1 | 2.596 | 9.923 | 39.930 | 78.138 | 155 | 0.26 | 0.07 |
| Er | 1 | 2.563 | 10.157 | 39.979 | 78.163 | 162 | 0.28 | 0.07 |
| Er | 1 | 2.558 | 10.230 | 40.001 | 78.174 | 164 | 0.28 | 0.07 |
| Er | 1 | 2.599 | 10.128 | 39.996 | 78.172 | 164 | 0.28 | 0.07 |
| Er | 1 | 2.603 | 10.186 | 39.999 | 78.173 | 164 | 0.28 | 0.07 |

### Limits

As a test, six supercells were drawn from the harmonic phonons' own distribution of displacements, with zero-point motion. This is the rms force that the harmonic constants miss in them, as a share of the whole, at the first of 100, 300 and 600 K where it passes 40%. The test's supercell is smaller than the phonons', and has harmonic constants of its own. A large share need not shift an element's mean frequency much.

| T (K) | All atoms of S542 | Cl | K | Br | Te | Er |
| --- | --- | --- | --- | --- | --- | --- |
| 300 | 36% | 34% | 41% | 38% | 38% | 29% |
| 600 | 48% | 49% | 71% | 50% | 42% | 41% |

The motion is harmonic, so the peaks are symmetric. These values have no error bar of their own. With the force constants interpolated between the supercell's own wave vectors, S542 has imaginary modes down to 0.12i THz, which are left out of any sum that meets them. At q = (0, 1/2, 1/2) in the conventional cell's reciprocal axes, interpolation gives 0.12i THz, and a supercell that holds that wave vector gives 0.19 THz. So that mode is an artefact of the interpolation. In S542 48% of the rms force at 600 K isn't harmonic, so its values at that temperature and above are rough. For K in S542 41% of the rms force isn't harmonic at 300 K, so that element's motion is rough from there. No separate long-range electric term is added to the phonons, so the splitting of longitudinal from transverse optical modes is missing at Γ and rough near it. A shell ends at the widest gap in its distances that begins within 1.35 times the shortest. For loose contacts a small change of structure can move that end far, so their counts and means can't be compared between polymorphs. The Te–Cl contacts stop at 3.146 Å, and the next is at 3.911 Å.

## Optical properties of KEr3Te3Br18Cl4 in polymorph S542

It is one ordered structure, in space group P1.

#### Set-up

The cell has 58 atoms, and these vectors in Å, which fix the axes x, y and z and all fractional coordinates: a₁ = (6.8860, 0.0144, 0.0033); a₂ = (2.6265, 15.8175, -0.0132); a₃ = (2.3333, 0.4059, 18.7128). The 4f electrons of Er are kept in the core, so their levels, moments and transitions are left out. The ground state is that of r²SCAN+rVV10 in VASP, at 600 eV on a 3×1×1 mesh, with 416 valence electrons.

```
       N       E                     dE             d eps       ncg     rms          rms(c)
DAV:   1    -0.960671759370E+03   -0.96067E+03   -0.92347E+00  1755   0.102E+01    0.434E+00
DAV:   2    -0.960619787235E+03    0.51972E-01   -0.89831E-01  2085   0.412E+00    0.713E+00
DAV:   3    -0.960639994660E+03   -0.20207E-01   -0.75607E-02  1995   0.977E-01    0.789E+00
DAV:   4    -0.960607164249E+03    0.32830E-01   -0.45239E-02  1995   0.828E-01    0.464E+00
DAV:   5    -0.960610105947E+03   -0.29417E-02   -0.87112E-02  1965   0.625E-01    0.182E+00
DAV:   6    -0.960604786307E+03    0.53196E-02   -0.12639E-02  2010   0.370E-01    0.142E+00
DAV:   7    -0.960601894643E+03    0.28917E-02   -0.78968E-03  1800   0.173E-01    0.920E-01
DAV:   8    -0.960600770888E+03    0.11238E-02   -0.33691E-03  2085   0.130E-01    0.495E-01
DAV:   9    -0.960600564162E+03    0.20673E-03   -0.89479E-04  1995   0.837E-02    0.300E-01
DAV:  10    -0.960600590375E+03   -0.26213E-04   -0.31166E-04  1950   0.464E-02    0.239E-01
DAV:  11    -0.960600526765E+03    0.63610E-04   -0.51441E-05  1185   0.317E-02    0.121E-01
DAV:  12    -0.960600510346E+03    0.16419E-04   -0.11687E-04  1215   0.355E-02
   1 F= -.96060051E+03 E0= -.96060051E+03  d E =-.246242E-24
```

Its density was then held while many empty bands were found on other meshes. ε₂ is the sum of the squared dipoles of all the vertical transitions at each energy, broadened by Gaussians of 0.1 eV, since tetrahedra need too much memory in so large a cell. This treats electrons and holes as independent, so it has no excitons, no local fields and no transitions that need a phonon. These are the optical run's main settings.

```
ENCUT = 600
NBANDS = 758
ISMEAR = 0
SIGMA = 0.1
METAGGA = R2SCAN
LUSE_VDW = True
BPARAM = 11.95
CPARAM = 0.0093
ICHARG = 11
LOPTICS = True
OMEGAMAX = 120
NEDOS = 12001
CSHIFT = 1e-06
```

#### Convergence

On the 3×1×1 mesh VASP's real part begins with the static tensor:

```
  frequency dependent      REAL DIELECTRIC FUNCTION (independent particle, no local field effects) density-density
     E(ev)        X           Y           Z
    0.000000    4.702183    4.377807    4.535027
```

On the 4×2×2 mesh VASP's real part begins with the static tensor:

```
  frequency dependent      REAL DIELECTRIC FUNCTION (independent particle, no local field effects) density-density
     E(ev)        X           Y           Z
    0.000000    4.700479    4.371136    4.535231
```

| Mesh | Distinct points | Bands | Complete to (eV) | Least direct gap (eV) | ε₁(0) along x | Along y | Along z | Mean |
| --- | --- | --- | --- | --- | --- | --- | --- | --- |
| 3×1×1 | 2 | 780 | 24.41 | 2.268 | 4.701 | 4.377 | 4.534 | 4.537 |
| 4×2×2 | 12 | 780 | 24.29 | 2.261 | 4.700 | 4.370 | 4.535 | 4.535 |

A run is complete up to its top band's lowest level, measured from the valence top. VASP rounds the number of bands up to suit its processors, so two meshes can have unlike numbers. The finer mesh is the one used from here on. As a check, the static limit was also summed directly from the dipoles at the mesh's points, as ε = 1 + (8π e²/V) Σ w r²/ΔE, where r² is the squared dipole as a mean over x, y and z, with e² = 14.400 eV Å, V = 2037.40 Å³ and w each point's weight with its spins. That gives 4.535, against 4.536 from VASP. Up to 22 eV, where both runs are complete, this sum is 4.485 on the coarser mesh and 4.483 on the finer. The table shows how this sum and the oscillator strengths build up with the transitions' energy.

| Up to (eV) | ε₁(0) so far | Electrons' worth of strength |
| --- | --- | --- |
| 3 | 1.207 | 2.32 |
| 4 | 2.032 | 17.43 |
| 5 | 2.580 | 33.56 |
| 6 | 2.827 | 44.50 |
| 7 | 2.994 | 54.93 |
| 8 | 3.212 | 73.32 |
| 9 | 3.457 | 99.50 |
| 10 | 3.708 | 132.99 |
| 12 | 4.030 | 189.95 |
| 14 | 4.251 | 244.22 |
| 16 | 4.353 | 277.83 |
| 18 | 4.416 | 304.28 |
| 20 | 4.457 | 326.16 |
| 22 | 4.483 | 342.73 |
| 24 | 4.498 | 354.82 |
| 26 | 4.506 | 361.75 |
| 28 | 4.508 | 364.11 |
| 30 | 4.520 | 379.27 |
| all | 4.535 | 404.11 |

A complete set of bands would give about the cell's 416 electrons, so 12 are missing, all in transitions above 24.29 eV. One electron's strength at the energy ΔE adds (4π e² ħ²/mV)/ΔE² = 0.68 eV²/ΔE² to the static permittivity. So the permittivity here is too low, by at most 12 × 0.68/24.29² = 0.01, and by less as far as those transitions lie higher.

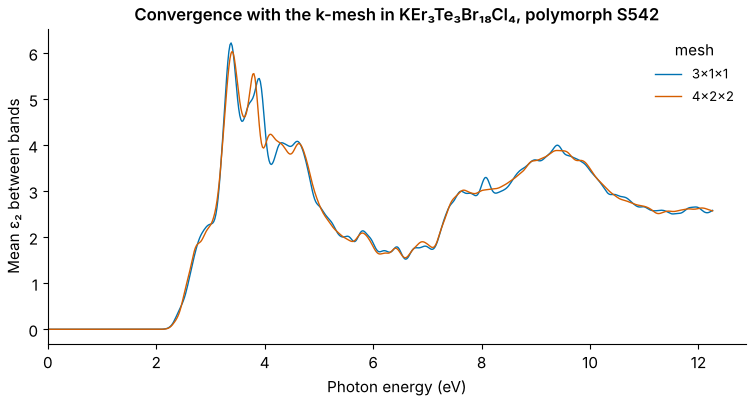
The mean ε₂ of transitions between bands on each k-mesh, as calculated, with no shift and no further smoothing.

#### The gap

The band edges were sought on the finer mesh and in a further run at the held density, at Γ and at the band edges' own points. These are VASP's levels in eV round the gap, where the edges and the least direct gap lie.

```
 k-point     1 :       0.2500    0.0000    0.0000
  band No.  band energies     occupation
    207      -0.4927      2.00000
    208      -0.3913      2.00000
    209       1.8700      0.00000
    210       1.9807      0.00000
 k-point     2 :       0.0000    0.0000    0.0000
  band No.  band energies     occupation
    207      -0.5252      2.00000
    208      -0.4528      2.00000
    209       1.8155      0.00000
    210       1.9285      0.00000
```

So r²SCAN+rVV10 has the valence top at (0.25, 0, 0) and the conduction bottom at Γ, and its gap is 1.8155 − (-0.3913) = 2.207 eV. The least direct gap is 2.261 eV, at (0.25, 0, 0).

A semilocal functional tends to make gaps too narrow, so the levels were calculated again in the hybrid HSE06. A gap needs fewer k-points than a spectrum does. It was run at 500 eV on a 3×1×1 mesh, with the band edges' own points added at no weight where the mesh lacks them. r²SCAN was run first with the same settings and no rVV10, to give the starting orbitals and a gap to compare with.

```
 k-point     3 :       0.2500    0.0000    0.0000
  band No.  band energies     occupation
    207      -0.4884      2.00000
    208      -0.3864      2.00000
    209       1.8798      0.00000
    210       1.9883      0.00000
 k-point     1 :       0.0000    0.0000    0.0000
  band No.  band energies     occupation
    207      -0.5193      2.00000
    208      -0.4480      2.00000
    209       1.8262      0.00000
    210       1.9355      0.00000
```

Its gap is 1.8262 − (-0.3864) = 2.213 eV, and its least direct gap among these few points 2.266 eV. The hybrid then took these settings and cycles.

```
ENCUT = 500
NBANDS = 240
GGA = PE
LHFCALC = True
HFSCREEN = 0.20787
PRECFOCK = Fast
```

```
       N       E                     dE             d eps       ncg     rms          rms(c)
DAV:   1    -0.234278714341E+03   -0.23428E+03   -0.60916E+00  1920   0.781E+00    0.282E+00
DAV:   2    -0.234361807895E+03   -0.83094E-01   -0.62886E-01  2832   0.376E+00    0.260E+00
DAV:   3    -0.234352973708E+03    0.88342E-02   -0.40537E-02  2832   0.826E-01    0.204E+00
DAV:   4    -0.234345683846E+03    0.72899E-02   -0.86728E-03  1888   0.418E-01    0.159E+00
DAV:   5    -0.234343348960E+03    0.23349E-02   -0.13165E-02  1472   0.345E-01    0.118E+00
DAV:   6    -0.234342527089E+03    0.82187E-03   -0.34458E-03  1056   0.337E-01    0.893E-01
DAV:   7    -0.234342203099E+03    0.32399E-03   -0.31456E-03  1056   0.294E-01
   1 F= -.23434220E+03 E0= -.23434220E+03  d E =-.140682E-19
```

These are its levels at every point that was run.

```
 k-point     1 :       0.0000    0.0000    0.0000
  band No.  band energies     occupation
    207      -0.8486      2.00000
    208      -0.7654      2.00000
    209       2.0426      0.00000
    210       2.1375      0.00000
 k-point     2 :       0.3333    0.0000    0.0000
  band No.  band energies     occupation
    207      -0.8697      2.00000
    208      -0.7894      2.00000
    209       2.1218      0.00000
    210       2.2243      0.00000
 k-point     3 :       0.2500    0.0000    0.0000
  band No.  band energies     occupation
    207      -0.8345      2.00000
    208      -0.7416      2.00000
    209       2.1037      0.00000
    210       2.1995      0.00000
```

The valence top lies at (0.25, 0, 0) and the conduction bottom at Γ, so the gap is 2.0426 − (-0.7416) = 2.784 eV. Among these points the least direct gap is 2.808 eV, at Γ. At the same settings the hybrid thus changes the gap by +0.572 eV. Those settings, with no rVV10, a lower cutoff and fewer points, take the gap from r²SCAN+rVV10's 2.207 to 2.213 eV, which no error bar here covers. Against the gap of the spectrum's own bands, HSE06's lies 2.7842 − 2.2068 = 0.5774 eV higher. Moving all their empty levels up by that puts their least direct gap at 2.261 + 0.577 = 2.84 eV.

For an error bar both were run again on a 2×1×1 mesh. First r²SCAN, then HSE06:

```
 k-point     3 :       0.2500    0.0000    0.0000
  band No.  band energies     occupation
    207      -0.4876      2.00000
    208      -0.3873      1.99999
    209       1.8817      0.00000
    210       1.9895      0.00000
 k-point     1 :       0.0000    0.0000    0.0000
  band No.  band energies     occupation
    207      -0.5188      2.00000
    208      -0.4485      2.00000
    209       1.8280      0.00000
    210       1.9365      0.00000
```

```
 k-point     3 :       0.2500    0.0000    0.0000
  band No.  band energies     occupation
    207      -0.8327      2.00000
    208      -0.7405      2.00000
    209       2.1045      0.00000
    210       2.1994      0.00000
 k-point     1 :       0.0000    0.0000    0.0000
  band No.  band energies     occupation
    207      -0.8492      2.00000
    208      -0.7663      2.00000
    209       2.0457      0.00000
    210       2.1403      0.00000
```

Here the gaps are 1.8280 − (-0.3873) = 2.215 eV and 2.0457 − (-0.7405) = 2.786 eV, so the hybrid's change is +0.571 eV. HSE06's gaps on the two meshes differ by |2.7842 − 2.7862| = 0.0020 eV.

Heavy atoms' orbitals make up part of the band edges, so r²SCAN was also run with spinors and spin–orbit coupling, self-consistently on a 2×1×1 mesh with the band edges' own points added. Without the coupling it gave edges that are already printed above. These are the edges with it, where each level holds one electron.

```
 k-point     3 :       0.2500    0.0000    0.0000
  band No.  band energies     occupation
    413      -0.4781      1.00000
    414      -0.3955      1.00000
    415      -0.3702      1.00000
    416      -0.2799      1.00000
    417       1.8088      0.00000
    418       1.8345      0.00000
    419       1.8974      0.00000
    420       1.9154      0.00000
 k-point     1 :       0.0000    0.0000    0.0000
  band No.  band energies     occupation
    413      -0.4349      1.00000
    414      -0.4349      1.00000
    415      -0.3678      1.00000
    416      -0.3678      1.00000
    417       1.7692      0.00000
    418       1.7692      0.00000
    419       1.8603      0.00000
    420       1.8604      0.00000
```

The gap goes from 1.8280 − (-0.3873) = 2.215 eV to 1.7692 − (-0.2799) = 2.049 eV, a change of -0.166 eV. Added to HSE06's gap, that gives 2.62 eV. The spectrum below leaves the coupling out.

#### Which transitions are allowed

A transition's oscillator strength along an axis is f = ΔE |r|² / (ħ²/2m), with r the dipole between its two states, read from VASP's file WAVEDER. It is added up over degenerate levels, for one spin. ħ²/2m is 3.810 eV Å². Here and below, physical constants are CODATA's. V1 is the highest filled band and C1 the lowest empty one. Here a transition counts as allowed if f reaches 0.05 along some axis, as forbidden if it stays under 0.001, and as weak in between. These are the lowest at the points of the further run, among those from at most the 11 highest filled bands to at most the 7 lowest empty ones, with r²SCAN+rVV10's own energies.

At (0.25, 0, 0):

| ΔE (eV) | From | To | r² along x, y, z (Å²) | f along x | f along y | f along z | Kind |
| --- | --- | --- | --- | --- | --- | --- | --- |
| 2.261 | V1 (Br p 91%) | C1 (Te p 46% and Br p 43%) | 0.0047, 0.0002, 0.0061 | 0.0028 | 0.0001 | 0.0036 | weak |
| 2.363 | V2 (Br p 90%) | C1 (Te p 46% and Br p 43%) | 0.0374, 0.0269, 0.0125 | 0.0232 | 0.0167 | 0.0077 | weak |
| 2.372 | V1 (Br p 91%) | C2 (Te p 46% and Br p 44%) | 0.0107, 0.0217, 0.0018 | 0.0066 | 0.0135 | 0.0011 | weak |
| 2.439 | V1 (Br p 91%) | C3 (Br p 46% and Te p 44%) | 0.0489, 0.0110, 0.0012 | 0.0313 | 0.0070 | 0.0008 | weak |
| 2.473 | V2 (Br p 90%) | C2 (Te p 46% and Br p 44%) | 0.0180, 0.0005, 0.0058 | 0.0117 | 0.0003 | 0.0038 | weak |
| 2.497 | V3 (Br p 96%) | C1 (Te p 46% and Br p 43%) | 0.0272, 0.0035, 0.0058 | 0.0178 | 0.0023 | 0.0038 | weak |
| 2.540 | V2 (Br p 90%) | C3 (Br p 46% and Te p 44%) | 0.0268, 0.0054, 0.0046 | 0.0179 | 0.0036 | 0.0030 | weak |
| 2.542 | V1 (Br p 91%) | C4 (Br p 47% and Te p 43%) | 0.0046, 0.0038, 0.0024 | 0.0031 | 0.0026 | 0.0016 | weak |
| 2.561 | V4 (Br p 91%) | C1 (Te p 46% and Br p 43%) | 0.2785, 0.0191, 0.0315 | 0.1872 | 0.0129 | 0.0212 | allowed |
| 2.608 | V3 (Br p 96%) | C2 (Te p 46% and Br p 44%) | 0.0404, 0.0003, 0.0089 | 0.0277 | 0.0002 | 0.0061 | weak |
| 2.613 | V5 (Br p 89%) | C1 (Te p 46% and Br p 43%) | 0.0688, 0.0072, 0.0112 | 0.0472 | 0.0050 | 0.0077 | weak |
| 2.620 | V1 (Br p 91%) | C5 (Br p 45% and Te p 43%) | 0.0096, 0.0016, 0.0233 | 0.0066 | 0.0011 | 0.0161 | weak |

At Γ:

| ΔE (eV) | From | To | r² along x, y, z (Å²) | f along x | f along y | f along z | Kind |
| --- | --- | --- | --- | --- | --- | --- | --- |
| 2.268 | V1 (Br p 89%) | C1 (Te p 47% and Br p 42%) | 0.0171, 0.0122, 0.0109 | 0.0102 | 0.0073 | 0.0065 | weak |
| 2.341 | V2 (Br p 96%) | C1 (Te p 47% and Br p 42%) | 0.0024, 0.0067, 0.0001 | 0.0015 | 0.0041 | 0.0001 | weak |
| 2.343 | V3 (Br p 92%) | C1 (Te p 47% and Br p 42%) | 0.0236, 0.0622, 0.0146 | 0.0145 | 0.0382 | 0.0089 | weak |
| 2.381 | V1 (Br p 89%) | C2 (Te p 48% and Br p 43%) | 0.0001, 0.0190, 0.0026 | 0.0001 | 0.0119 | 0.0016 | weak |
| 2.381 | V4 (Br p 94%) | C1 (Te p 47% and Br p 42%) | 0.0423, 0.0319, 0.0096 | 0.0265 | 0.0199 | 0.0060 | weak |
| 2.418 | V5 (Br p 95%) | C1 (Te p 47% and Br p 42%) | 0.0487, 0.0008, 0.0089 | 0.0309 | 0.0005 | 0.0056 | weak |
| 2.454 | V2 (Br p 96%) | C2 (Te p 48% and Br p 43%) | 0.0004, 0.0057, 0.0074 | 0.0003 | 0.0037 | 0.0047 | weak |
| 2.456 | V3 (Br p 92%) | C2 (Te p 48% and Br p 43%) | 0.0080, 0.0035, 0.0028 | 0.0052 | 0.0022 | 0.0018 | weak |
| 2.494 | V4 (Br p 94%) | C2 (Te p 48% and Br p 43%) | 0.0473, 0.0041, 0.0003 | 0.0310 | 0.0027 | 0.0002 | weak |
| 2.501 | V1 (Br p 89%) | C3 (Br p 46% and Te p 43%) | 0.1857, 0.0478, 0.0005 | 0.1219 | 0.0314 | 0.0003 | allowed |
| 2.501 | V6 (Br p 93%) | C1 (Te p 47% and Br p 42%) | 0.1834, 0.0043, 0.0145 | 0.1204 | 0.0028 | 0.0095 | allowed |
| 2.531 | V5 (Br p 95%) | C2 (Te p 48% and Br p 43%) | 0.0066, 0.0004, 0.0026 | 0.0044 | 0.0003 | 0.0018 | weak |

The lowest transition, at (0.25, 0, 0), goes from Br p 91% to Te p 46% and Br p 43%. It is weak, with f = 0.004 along z. The lowest allowed one at the points listed lies 0.240 eV higher, at Γ.

#### The spectrum

These are rows of VASP's imaginary part, every 0.1 eV and then every 0.5, on the 4×2×2 mesh, from just under the gap, before any shift.

```
  frequency dependent IMAGINARY DIELECTRIC FUNCTION (independent particle, no local field effects) density-density
     E(ev)      X         Y         Z
    2.000000    0.000011    0.000003    0.000006
    2.100000    0.000957    0.000452    0.000512
    2.200000    0.018471    0.014859    0.009044
    2.300000    0.139313    0.110750    0.050490
    2.400000    0.570994    0.184729    0.100465
    2.500000    1.702284    0.206297    0.182155
    2.600000    2.755785    0.435066    0.357158
    2.700000    3.576156    0.837066    0.638819
    2.800000    3.430983    0.947724    1.256773
    2.900000    3.057406    1.195738    1.996782
    3.000000    2.564563    1.562684    2.673855
    3.100000    2.239157    2.404777    3.250042
    3.200000    2.716934    4.283579    4.046923
    3.300000    3.662080    5.761032    6.215083
    3.400000    4.319529    6.285878    7.539069
    3.500000    4.023470    5.166115    6.791019
    3.600000    4.141248    4.214822    5.582843
    3.700000    5.445786    4.571332    4.885787
    3.800000    6.901273    4.963013    4.737480
    3.900000    4.789743    3.982035    4.482149
    4.000000    3.952495    3.763278    4.241055
    4.100000    4.632047    3.862097    4.222643
    4.200000    4.539059    3.536937    4.284288
    4.300000    4.382788    3.384497    4.315025
    4.400000    4.269897    3.330180    4.062000
    4.500000    4.279384    3.120153    4.106220
    4.600000    4.541465    3.148853    4.350041
    4.700000    4.555185    3.061363    4.137152
    4.800000    4.161766    2.824384    3.638381
    4.900000    3.544314    2.452953    3.227321
    5.000000    3.183829    2.175043    2.816983
    5.100000    2.989299    2.103943    2.343738
    5.200000    2.762303    2.171940    1.991742
    5.300000    2.503863    2.170043    1.803414
    5.400000    2.279609    2.115682    1.764351
    5.500000    2.049367    2.141392    1.728162
    5.600000    1.915854    2.186089    1.633044
    5.700000    2.040615    2.354585    1.536418
    5.800000    2.210922    2.437779    1.640455
    5.900000    2.055089    2.254597    1.693566
    6.000000    1.864779    1.926325    1.578830
    6.100000    1.774652    1.659741    1.493936
    6.200000    1.722361    1.681704    1.554615
    6.300000    1.642285    1.842470    1.498713
    6.400000    1.654646    2.247806    1.371770
    6.500000    1.557786    2.116580    1.313049
    6.600000    1.359487    1.838492    1.455684
    6.700000    1.354612    2.020173    1.663765
    6.800000    1.472272    2.294212    1.693282
    6.900000    1.646418    2.390485    1.654726
    7.000000    1.705230    2.223963    1.627069
    7.100000    1.715461    1.946378    1.674595
    7.200000    2.076905    1.814293    2.031097
    7.300000    2.439403    2.069187    2.482679
    7.400000    2.708160    2.509597    2.748321
    7.500000    2.832096    2.964051    2.791751
    7.600000    2.656076    3.487725    2.817303
    7.700000    2.555119    3.621475    2.880529
    7.800000    2.697960    3.340345    2.856342
    7.900000    3.052005    3.151891    2.647645
    8.000000    3.301253    3.121933    2.622157
    8.100000    3.354998    2.953587    2.780141
    8.200000    3.377800    2.933157    2.831126
    8.300000    3.374961    2.937982    2.892419
    8.400000    3.367129    2.997093    2.995704
    8.500000    3.421653    3.118291    3.042480
    8.600000    3.512835    3.233694    3.073937
    8.700000    3.605697    3.309058    3.209502
    8.800000    3.648560    3.429965    3.375652
    8.900000    3.639802    3.563299    3.701758
    9.000000    3.575922    3.612337    3.820600
    9.100000    3.642472    3.656348    3.797847
    9.200000    3.699933    3.708579    3.867701
    9.300000    3.857700    3.750759    3.957529
    9.400000    3.868176    3.773340    4.026501
    9.500000    3.807129    3.791576    4.035542
    9.600000    3.757845    3.826782    3.904162
    9.700000    3.694841    3.698965    3.706572
    9.800000    3.660363    3.637884    3.694279
    9.900000    3.573240    3.652148    3.683188
   10.000000    3.438150    3.505927    3.534306
   10.100000    3.327072    3.251212    3.380633
   10.200000    3.218981    3.091909    3.246977
   10.300000    3.042920    3.037944    3.113064
   10.400000    2.852903    2.974757    3.028566
   10.500000    2.776466    2.882682    2.951532
   10.600000    2.684017    2.827922    2.944214
   10.700000    2.643002    2.805608    2.874173
   10.800000    2.611733    2.754851    2.801684
   10.900000    2.623667    2.703437    2.749068
   11.000000    2.579465    2.686355    2.745947
   11.100000    2.513546    2.636574    2.729373
   11.200000    2.459578    2.539134    2.621221
   11.300000    2.442630    2.499169    2.617971
   11.400000    2.488961    2.531594    2.663401
   11.500000    2.515522    2.527068    2.641123
   11.600000    2.521414    2.532919    2.650943
   11.700000    2.531985    2.583444    2.672122
   11.800000    2.527287    2.660982    2.663962
   11.900000    2.504485    2.671650    2.652178
   12.000000    2.511667    2.687525    2.675155
   12.100000    2.526039    2.697826    2.665496
   12.200000    2.553890    2.660239    2.569944
   12.500000    2.447494    2.592340    2.453774
   13.000000    2.261535    2.361115    2.331802
   13.500000    1.911239    1.983200    1.935386
   14.000000    1.554990    1.634262    1.650611
   14.500000    1.351889    1.358877    1.343155
   15.000000    1.167771    1.170203    1.180925
   15.500000    1.030897    1.023594    1.025657
   16.000000    0.939423    0.953838    0.948003
   16.500000    0.850282    0.878865    0.870158
   17.000000    0.835065    0.832301    0.869732
   17.500000    0.784098    0.796012    0.758965
   18.000000    0.707631    0.697727    0.667116
   18.500000    0.661708    0.698213    0.693916
   19.000000    0.620727    0.599173    0.594804
   19.500000    0.571604    0.541452    0.533635
   20.000000    0.541087    0.510041    0.493633
   20.500000    0.443476    0.456038    0.439095
   21.000000    0.404343    0.424096    0.399834
   21.500000    0.384044    0.390626    0.401231
   22.000000    0.362879    0.363022    0.358999
   22.500000    0.295401    0.323718    0.320571
   23.000000    0.262519    0.271689    0.289181
   23.500000    0.241824    0.252888    0.251419
   24.000000    0.201860    0.212004    0.212164
```

Every transition under 30 eV was moved up by the 0.577 eV that brings the gap to HSE06's, with its dipole kept, and ε₁ was found again. That takes the mean static permittivity from 4.53 to 4.20, with principal values from 4.06 to 4.42.

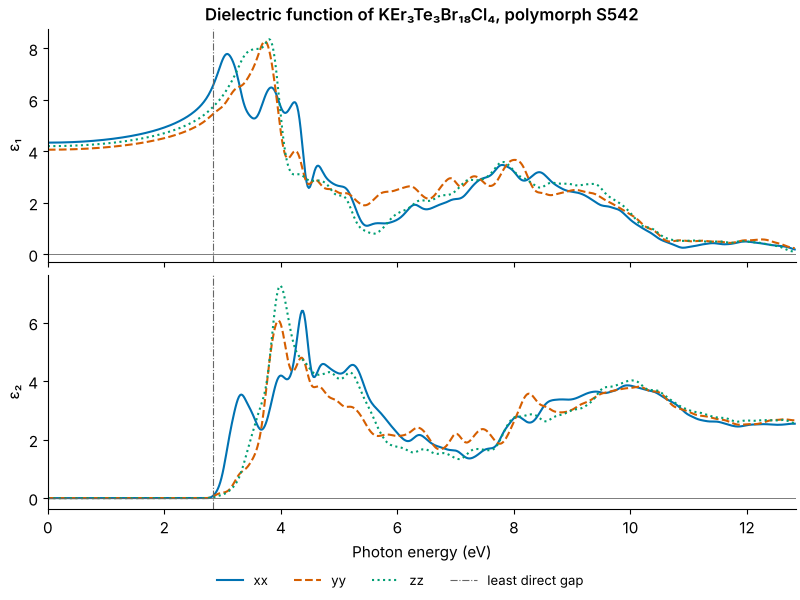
The real (top) and imaginary (bottom) diagonal parts of the dielectric tensor from independent transitions in r²SCAN+rVV10, moved up by 0.58 eV to HSE06's gap, smoothed by 0.05 eV.

The table gives the tensor that results, in the axes above, each value as a mean over 0.02 eV. The complex index is n + ik = √ε, the absorption coefficient is α = 4πk/λ, and the reflectance face on is |(√ε − 1)/(√ε + 1)|². In the table n, k and α are those of the mean of the tensor's diagonal, and R is the mean over its three principal polarisations.

| Energy (eV) | ε₁ xx | ε₁ yy | ε₁ zz | ε₁ xy | ε₁ xz | ε₁ yz | ε₂ xx | ε₂ yy | ε₂ zz | ε₂ xy | ε₂ xz | ε₂ yz | n | k | α (1/µm) | R (%) |
| --- | --- | --- | --- | --- | --- | --- | --- | --- | --- | --- | --- | --- | --- | --- | --- | --- |
| 0.0 | 4.34 | 4.06 | 4.20 | 0.01 | 0.13 | 0.02 | 0.00 | 0.00 | 0.00 | 0.00 | 0.00 | 0.00 | 2.050 | 0.000 | 0.00 | 11.8 |
| 0.5 | 4.37 | 4.09 | 4.23 | 0.01 | 0.13 | 0.02 | 0.00 | 0.00 | 0.00 | 0.00 | 0.00 | 0.00 | 2.056 | 0.000 | 0.00 | 11.9 |
| 1.0 | 4.46 | 4.16 | 4.31 | 0.01 | 0.14 | 0.02 | 0.00 | 0.00 | 0.00 | 0.00 | 0.00 | 0.00 | 2.075 | 0.000 | 0.00 | 12.2 |
| 1.5 | 4.63 | 4.29 | 4.45 | 0.01 | 0.17 | 0.02 | 0.00 | 0.00 | 0.00 | 0.00 | 0.00 | 0.00 | 2.111 | 0.000 | 0.00 | 12.7 |
| 1.9 | 4.85 | 4.46 | 4.64 | 0.02 | 0.20 | 0.03 | 0.00 | 0.00 | 0.00 | 0.00 | 0.00 | 0.00 | 2.157 | 0.000 | 0.00 | 13.4 |
| 2.0 | 4.93 | 4.51 | 4.71 | 0.02 | 0.21 | 0.03 | 0.00 | 0.00 | 0.00 | 0.00 | 0.00 | 0.00 | 2.171 | 0.000 | 0.00 | 13.6 |
| 2.1 | 5.01 | 4.57 | 4.77 | 0.02 | 0.22 | 0.03 | 0.00 | 0.00 | 0.00 | 0.00 | 0.00 | 0.00 | 2.188 | 0.000 | 0.00 | 13.9 |
| 2.2 | 5.11 | 4.64 | 4.85 | 0.02 | 0.23 | 0.03 | 0.00 | 0.00 | 0.00 | 0.00 | 0.00 | 0.00 | 2.206 | 0.000 | 0.00 | 14.1 |
| 2.3 | 5.22 | 4.72 | 4.94 | 0.02 | 0.25 | 0.04 | 0.00 | 0.00 | 0.00 | 0.00 | 0.00 | 0.00 | 2.227 | 0.000 | 0.00 | 14.4 |
| 2.4 | 5.35 | 4.81 | 5.04 | 0.03 | 0.27 | 0.04 | 0.00 | 0.00 | 0.00 | 0.00 | 0.00 | 0.00 | 2.251 | 0.000 | 0.00 | 14.8 |
| 2.5 | 5.51 | 4.91 | 5.15 | 0.03 | 0.30 | 0.05 | 0.00 | 0.00 | 0.00 | 0.00 | 0.00 | 0.00 | 2.278 | 0.000 | 0.00 | 15.2 |
| 2.6 | 5.71 | 5.03 | 5.28 | 0.03 | 0.33 | 0.05 | 0.00 | 0.00 | 0.00 | 0.00 | 0.00 | 0.00 | 2.311 | 0.000 | 0.00 | 15.7 |
| 2.7 | 5.97 | 5.18 | 5.44 | 0.04 | 0.38 | 0.06 | 0.00 | 0.00 | 0.00 | 0.00 | 0.00 | 0.00 | 2.352 | 0.000 | 0.00 | 16.2 |
| 2.8 | 6.35 | 5.38 | 5.65 | 0.04 | 0.44 | 0.09 | 0.00 | 0.00 | 0.00 | 0.00 | 0.00 | 0.00 | 2.407 | 0.000 | 0.00 | 17.0 |
| 2.9 | 6.91 | 5.58 | 5.88 | 0.09 | 0.57 | 0.08 | 0.20 | 0.14 | 0.06 | -0.03 | 0.00 | 0.05 | 2.474 | 0.027 | 0.79 | 17.9 |
| 3.0 | 7.62 | 5.73 | 6.14 | 0.17 | 0.77 | 0.05 | 0.77 | 0.18 | 0.11 | 0.05 | 0.14 | 0.04 | 2.550 | 0.069 | 2.11 | 18.9 |
| 3.1 | 7.86 | 6.05 | 6.50 | 0.10 | 0.82 | 0.09 | 1.98 | 0.23 | 0.22 | 0.21 | 0.43 | 0.03 | 2.613 | 0.155 | 4.87 | 20.0 |
| 3.2 | 7.42 | 6.42 | 6.90 | -0.09 | 0.76 | 0.10 | 2.94 | 0.52 | 0.41 | 0.18 | 0.60 | 0.05 | 2.640 | 0.244 | 7.93 | 20.8 |
| 3.3 | 6.46 | 6.51 | 7.42 | -0.10 | 0.78 | 0.12 | 3.68 | 0.89 | 0.74 | -0.03 | 0.89 | 0.07 | 2.629 | 0.337 | 11.27 | 21.2 |
| 3.4 | 5.55 | 6.71 | 7.84 | 0.12 | 0.53 | 0.14 | 3.32 | 0.98 | 1.43 | -0.01 | 1.31 | 0.15 | 2.614 | 0.365 | 12.59 | 21.1 |
| 3.5 | 5.28 | 7.10 | 7.95 | 0.08 | -0.11 | 0.06 | 2.98 | 1.27 | 2.14 | 0.20 | 1.50 | 0.21 | 2.635 | 0.404 | 14.35 | 21.6 |
| 3.6 | 5.30 | 7.64 | 7.99 | -0.10 | -0.62 | -0.01 | 2.43 | 1.69 | 2.84 | 0.18 | 1.10 | 0.19 | 2.677 | 0.433 | 15.79 | 22.1 |
| 3.7 | 5.98 | 8.37 | 8.00 | -0.15 | -0.64 | 0.00 | 2.29 | 2.78 | 3.37 | -0.01 | 0.68 | 0.15 | 2.776 | 0.506 | 18.99 | 23.4 |
| 3.8 | 6.52 | 8.07 | 8.53 | 0.15 | -0.62 | 0.00 | 2.92 | 4.71 | 4.47 | -0.04 | 0.58 | 0.21 | 2.864 | 0.704 | 27.11 | 25.7 |
| 3.9 | 6.43 | 6.62 | 7.74 | 0.04 | -0.75 | -0.04 | 3.86 | 5.96 | 6.69 | 0.34 | 0.28 | 0.23 | 2.809 | 0.980 | 38.72 | 27.3 |
| 4.0 | 5.63 | 4.62 | 5.25 | -0.20 | -0.45 | -0.14 | 4.30 | 6.15 | 7.50 | 0.16 | 0.00 | 0.31 | 2.557 | 1.170 | 47.42 | 27.1 |
| 4.1 | 5.43 | 3.57 | 3.50 | -0.16 | -0.26 | -0.31 | 3.98 | 4.84 | 6.48 | 0.22 | 0.08 | 0.21 | 2.319 | 1.100 | 45.71 | 24.6 |
| 4.2 | 5.91 | 3.97 | 3.06 | -0.47 | -0.14 | -0.33 | 4.29 | 4.19 | 5.35 | 0.12 | 0.15 | 0.03 | 2.305 | 1.000 | 42.57 | 23.3 |
| 4.3 | 5.90 | 4.04 | 3.14 | -0.31 | -0.17 | -0.27 | 5.85 | 4.71 | 4.84 | -0.33 | 0.28 | -0.05 | 2.355 | 1.090 | 47.50 | 24.4 |
| 4.4 | 3.28 | 2.95 | 3.01 | -0.01 | -0.17 | -0.19 | 6.76 | 4.85 | 4.72 | -0.06 | 0.29 | -0.14 | 2.160 | 1.259 | 56.17 | 25.1 |
| 4.5 | 2.33 | 2.67 | 2.83 | -0.38 | -0.22 | -0.09 | 4.33 | 3.83 | 4.40 | -0.13 | 0.42 | -0.11 | 1.942 | 1.077 | 49.13 | 20.9 |
| 4.6 | 3.58 | 2.98 | 2.88 | -0.07 | -0.43 | -0.07 | 4.11 | 3.81 | 4.22 | -0.60 | 0.46 | -0.07 | 2.034 | 0.995 | 46.38 | 20.2 |
| 4.7 | 3.28 | 2.64 | 2.85 | 0.39 | -0.62 | -0.09 | 4.67 | 3.80 | 4.22 | -0.22 | 0.30 | -0.07 | 2.008 | 1.053 | 50.18 | 21.1 |
| 4.8 | 2.90 | 2.52 | 2.73 | 0.17 | -0.65 | -0.05 | 4.50 | 3.48 | 4.32 | 0.03 | 0.07 | -0.10 | 1.953 | 1.049 | 51.04 | 20.6 |
| 4.9 | 2.73 | 2.54 | 2.37 | 0.12 | -0.57 | -0.03 | 4.36 | 3.40 | 4.28 | 0.00 | -0.10 | -0.05 | 1.910 | 1.050 | 52.14 | 20.3 |
| 5.0 | 2.64 | 2.36 | 2.27 | 0.12 | -0.44 | -0.05 | 4.24 | 3.28 | 4.02 | 0.08 | -0.24 | -0.07 | 1.867 | 1.031 | 52.23 | 19.5 |
| 5.1 | 2.63 | 2.39 | 2.28 | -0.04 | -0.22 | 0.03 | 4.31 | 3.09 | 4.17 | 0.13 | -0.22 | -0.08 | 1.870 | 1.031 | 53.28 | 19.5 |
| 5.2 | 2.30 | 2.31 | 1.79 | -0.11 | -0.20 | 0.00 | 4.59 | 3.15 | 4.36 | -0.05 | -0.07 | 0.04 | 1.830 | 1.103 | 58.12 | 20.6 |
| 5.3 | 1.66 | 2.06 | 1.19 | 0.05 | -0.27 | -0.11 | 4.51 | 3.02 | 4.04 | -0.10 | -0.07 | -0.01 | 1.707 | 1.130 | 60.67 | 20.7 |
| 5.4 | 1.15 | 1.89 | 0.94 | 0.07 | -0.27 | -0.07 | 4.03 | 2.75 | 3.52 | 0.02 | -0.15 | -0.10 | 1.583 | 1.084 | 59.34 | 19.5 |
| 5.5 | 1.09 | 1.92 | 0.86 | -0.01 | -0.17 | -0.02 | 3.43 | 2.37 | 3.15 | 0.02 | -0.22 | -0.11 | 1.507 | 0.990 | 55.16 | 17.3 |
| 5.6 | 1.20 | 2.14 | 0.77 | -0.03 | -0.07 | 0.05 | 3.14 | 2.14 | 2.70 | -0.03 | -0.16 | -0.08 | 1.477 | 0.901 | 51.12 | 15.6 |
| 5.7 | 1.21 | 2.37 | 0.90 | 0.01 | -0.07 | 0.03 | 2.95 | 2.12 | 2.26 | -0.07 | -0.07 | 0.01 | 1.475 | 0.827 | 47.80 | 14.2 |
| 5.8 | 1.19 | 2.43 | 1.13 | 0.10 | -0.14 | -0.05 | 2.71 | 2.19 | 1.93 | -0.07 | -0.04 | -0.02 | 1.476 | 0.770 | 45.28 | 12.8 |
| 5.9 | 1.25 | 2.44 | 1.42 | 0.14 | -0.17 | 0.00 | 2.45 | 2.16 | 1.79 | 0.06 | -0.15 | -0.08 | 1.489 | 0.717 | 42.88 | 11.6 |
| 6.0 | 1.34 | 2.51 | 1.59 | 0.00 | -0.02 | 0.03 | 2.22 | 2.12 | 1.76 | 0.14 | -0.20 | -0.04 | 1.506 | 0.674 | 41.02 | 10.9 |
| 6.1 | 1.51 | 2.58 | 1.69 | -0.07 | 0.03 | 0.02 | 2.01 | 2.15 | 1.72 | 0.04 | -0.10 | -0.03 | 1.529 | 0.640 | 39.54 | 10.3 |
| 6.2 | 1.79 | 2.66 | 1.78 | -0.06 | 0.05 | 0.02 | 1.92 | 2.21 | 1.60 | -0.03 | -0.03 | -0.02 | 1.565 | 0.610 | 38.33 | 10.0 |
| 6.3 | 1.97 | 2.59 | 2.01 | 0.03 | -0.01 | 0.01 | 2.10 | 2.40 | 1.55 | -0.09 | 0.04 | -0.02 | 1.608 | 0.627 | 40.04 | 10.6 |
| 6.4 | 1.81 | 2.33 | 2.12 | 0.13 | -0.06 | 0.00 | 2.19 | 2.41 | 1.66 | 0.00 | 0.04 | -0.02 | 1.586 | 0.657 | 42.65 | 11.0 |
| 6.5 | 1.73 | 2.15 | 2.07 | 0.07 | -0.11 | 0.02 | 2.01 | 2.19 | 1.68 | 0.11 | 0.04 | -0.05 | 1.545 | 0.634 | 41.78 | 10.2 |
| 6.6 | 1.80 | 2.17 | 2.09 | 0.01 | -0.16 | 0.05 | 1.84 | 1.85 | 1.55 | 0.11 | -0.03 | -0.03 | 1.532 | 0.570 | 38.15 | 9.1 |
| 6.7 | 1.91 | 2.48 | 2.26 | -0.01 | -0.12 | 0.04 | 1.77 | 1.64 | 1.50 | 0.13 | -0.12 | 0.01 | 1.577 | 0.519 | 35.23 | 8.8 |
| 6.8 | 1.98 | 2.77 | 2.30 | -0.13 | -0.01 | 0.03 | 1.71 | 1.70 | 1.56 | 0.18 | -0.14 | -0.01 | 1.616 | 0.512 | 35.32 | 9.1 |
| 6.9 | 2.10 | 3.02 | 2.31 | -0.26 | 0.05 | 0.06 | 1.63 | 1.93 | 1.47 | 0.00 | -0.05 | 0.00 | 1.652 | 0.508 | 35.49 | 9.4 |
| 7.0 | 2.15 | 2.80 | 2.45 | -0.12 | 0.00 | 0.06 | 1.65 | 2.28 | 1.35 | -0.15 | 0.01 | 0.06 | 1.658 | 0.531 | 37.66 | 9.7 |
| 7.1 | 2.17 | 2.56 | 2.71 | 0.01 | -0.02 | 0.03 | 1.51 | 2.03 | 1.33 | -0.11 | -0.04 | 0.08 | 1.649 | 0.491 | 35.34 | 9.2 |
| 7.2 | 2.40 | 2.85 | 2.91 | 0.02 | 0.09 | -0.02 | 1.34 | 1.85 | 1.52 | 0.02 | -0.03 | 0.13 | 1.712 | 0.458 | 33.44 | 9.5 |
| 7.3 | 2.68 | 3.06 | 2.88 | -0.16 | 0.09 | -0.15 | 1.38 | 2.09 | 1.68 | 0.02 | 0.14 | 0.07 | 1.764 | 0.487 | 36.00 | 10.4 |
| 7.4 | 2.90 | 2.98 | 2.87 | -0.12 | -0.04 | -0.08 | 1.51 | 2.33 | 1.68 | -0.24 | 0.19 | -0.09 | 1.784 | 0.516 | 38.71 | 11.0 |
| 7.5 | 2.97 | 2.74 | 2.94 | 0.17 | -0.14 | 0.01 | 1.67 | 2.38 | 1.65 | -0.17 | 0.16 | -0.02 | 1.781 | 0.534 | 40.56 | 11.3 |
| 7.6 | 3.05 | 2.62 | 3.12 | 0.09 | -0.18 | -0.01 | 1.70 | 2.16 | 1.63 | 0.06 | 0.13 | -0.02 | 1.786 | 0.512 | 39.47 | 11.1 |
| 7.7 | 3.33 | 2.78 | 3.42 | -0.02 | -0.23 | 0.04 | 1.76 | 1.88 | 1.73 | 0.01 | 0.11 | 0.01 | 1.847 | 0.484 | 37.79 | 11.5 |
| 7.8 | 3.52 | 3.22 | 3.63 | -0.04 | -0.36 | 0.02 | 2.20 | 1.85 | 2.15 | -0.01 | 0.13 | 0.07 | 1.934 | 0.534 | 42.19 | 13.1 |
| 7.9 | 3.38 | 3.58 | 3.50 | -0.12 | -0.60 | -0.02 | 2.48 | 2.16 | 2.55 | -0.11 | -0.13 | 0.13 | 1.965 | 0.610 | 48.88 | 14.3 |
| 8.0 | 3.24 | 3.68 | 3.23 | 0.10 | -0.39 | -0.22 | 2.77 | 2.61 | 2.79 | -0.30 | -0.59 | 0.18 | 1.966 | 0.693 | 56.16 | 15.2 |
| 8.1 | 2.91 | 3.64 | 3.01 | 0.33 | 0.08 | -0.33 | 2.80 | 3.08 | 2.78 | -0.02 | -0.61 | -0.11 | 1.934 | 0.746 | 61.25 | 15.7 |
| 8.2 | 2.84 | 3.24 | 2.94 | 0.13 | 0.30 | -0.13 | 2.62 | 3.55 | 2.83 | 0.19 | -0.35 | -0.28 | 1.905 | 0.788 | 65.47 | 15.9 |
| 8.3 | 3.01 | 2.65 | 2.77 | -0.05 | 0.30 | 0.06 | 2.56 | 3.58 | 2.87 | 0.09 | -0.14 | -0.23 | 1.861 | 0.807 | 67.92 | 15.9 |
| 8.4 | 3.21 | 2.38 | 2.60 | 0.01 | 0.26 | 0.12 | 2.77 | 3.27 | 2.83 | -0.02 | -0.04 | -0.12 | 1.838 | 0.804 | 68.47 | 15.7 |
| 8.5 | 3.16 | 2.40 | 2.59 | 0.07 | 0.20 | 0.11 | 3.13 | 3.15 | 2.61 | 0.02 | 0.06 | -0.03 | 1.836 | 0.807 | 69.56 | 15.6 |
| 8.6 | 2.92 | 2.28 | 2.79 | 0.04 | 0.15 | 0.06 | 3.33 | 3.08 | 2.65 | 0.08 | 0.07 | 0.02 | 1.829 | 0.826 | 71.99 | 15.8 |
| 8.7 | 2.71 | 2.32 | 2.77 | -0.03 | 0.15 | -0.01 | 3.36 | 2.95 | 2.80 | 0.08 | 0.14 | 0.04 | 1.817 | 0.836 | 73.69 | 15.8 |
| 8.8 | 2.58 | 2.37 | 2.74 | -0.04 | 0.07 | -0.04 | 3.38 | 2.93 | 2.84 | 0.03 | 0.17 | -0.03 | 1.809 | 0.843 | 75.20 | 15.9 |
| 8.9 | 2.47 | 2.44 | 2.75 | -0.05 | 0.02 | -0.01 | 3.37 | 2.95 | 2.91 | 0.01 | 0.19 | -0.04 | 1.810 | 0.849 | 76.61 | 16.0 |
| 9.0 | 2.43 | 2.49 | 2.72 | -0.04 | -0.07 | -0.03 | 3.37 | 3.01 | 3.02 | -0.05 | 0.20 | -0.04 | 1.814 | 0.864 | 78.84 | 16.3 |
| 9.1 | 2.40 | 2.51 | 2.66 | 0.03 | -0.12 | -0.03 | 3.44 | 3.16 | 3.04 | -0.05 | 0.13 | -0.08 | 1.817 | 0.884 | 81.53 | 16.7 |
| 9.2 | 2.32 | 2.43 | 2.72 | 0.06 | -0.14 | 0.03 | 3.54 | 3.25 | 3.10 | 0.00 | 0.10 | -0.10 | 1.819 | 0.906 | 84.51 | 17.1 |
| 9.3 | 2.18 | 2.40 | 2.72 | 0.05 | -0.13 | 0.07 | 3.62 | 3.33 | 3.24 | 0.05 | 0.05 | -0.08 | 1.818 | 0.934 | 88.03 | 17.6 |
| 9.4 | 2.03 | 2.35 | 2.75 | -0.01 | -0.10 | 0.07 | 3.65 | 3.46 | 3.44 | 0.07 | 0.05 | -0.02 | 1.820 | 0.967 | 92.13 | 18.2 |
| 9.5 | 1.88 | 2.20 | 2.57 | -0.07 | -0.10 | 0.04 | 3.61 | 3.58 | 3.75 | 0.02 | 0.09 | 0.00 | 1.801 | 1.013 | 97.54 | 18.9 |
| 9.6 | 1.88 | 2.07 | 2.28 | -0.03 | -0.18 | 0.03 | 3.59 | 3.62 | 3.80 | -0.06 | 0.12 | -0.03 | 1.774 | 1.035 | 100.70 | 19.1 |
| 9.7 | 1.80 | 1.95 | 2.15 | 0.05 | -0.26 | 0.03 | 3.66 | 3.68 | 3.82 | -0.04 | 0.03 | -0.02 | 1.757 | 1.058 | 104.01 | 19.5 |
| 9.8 | 1.75 | 1.82 | 2.01 | 0.04 | -0.25 | 0.02 | 3.74 | 3.72 | 3.89 | 0.04 | -0.04 | -0.03 | 1.742 | 1.085 | 107.76 | 19.9 |
| 9.9 | 1.55 | 1.69 | 1.85 | -0.02 | -0.23 | 0.05 | 3.87 | 3.75 | 3.97 | 0.04 | -0.09 | -0.03 | 1.720 | 1.123 | 112.71 | 20.6 |
| 10.0 | 1.33 | 1.54 | 1.61 | -0.02 | -0.21 | 0.03 | 3.85 | 3.77 | 4.03 | -0.01 | -0.14 | -0.03 | 1.681 | 1.155 | 117.03 | 21.1 |
| 10.1 | 1.17 | 1.41 | 1.34 | 0.00 | -0.16 | 0.07 | 3.80 | 3.81 | 4.03 | 0.00 | -0.19 | -0.07 | 1.642 | 1.180 | 120.79 | 21.6 |
| 10.2 | 1.02 | 1.17 | 1.08 | -0.02 | -0.09 | 0.14 | 3.75 | 3.81 | 3.85 | -0.02 | -0.17 | -0.02 | 1.589 | 1.197 | 123.73 | 21.9 |
| 10.3 | 0.90 | 1.01 | 1.05 | 0.02 | -0.10 | 0.11 | 3.68 | 3.68 | 3.69 | -0.04 | -0.15 | 0.05 | 1.549 | 1.189 | 124.10 | 21.7 |
| 10.4 | 0.76 | 0.94 | 0.98 | 0.07 | -0.09 | 0.09 | 3.65 | 3.65 | 3.71 | -0.02 | -0.21 | 0.06 | 1.528 | 1.201 | 126.57 | 22.0 |
| 10.5 | 0.59 | 0.73 | 0.78 | 0.07 | -0.01 | 0.06 | 3.54 | 3.63 | 3.66 | 0.05 | -0.20 | 0.08 | 1.479 | 1.221 | 129.92 | 22.5 |
| 10.6 | 0.49 | 0.52 | 0.63 | 0.01 | 0.01 | 0.03 | 3.41 | 3.44 | 3.49 | 0.09 | -0.16 | 0.09 | 1.421 | 1.213 | 130.36 | 22.5 |
| 10.7 | 0.41 | 0.49 | 0.57 | -0.04 | 0.02 | 0.00 | 3.30 | 3.19 | 3.35 | 0.05 | -0.16 | 0.08 | 1.380 | 1.189 | 128.99 | 22.0 |
| 10.8 | 0.31 | 0.54 | 0.52 | -0.02 | 0.05 | -0.02 | 3.19 | 3.08 | 3.21 | 0.03 | -0.13 | 0.08 | 1.351 | 1.170 | 128.04 | 21.6 |
| 10.9 | 0.24 | 0.54 | 0.52 | -0.03 | 0.04 | -0.04 | 3.00 | 3.03 | 3.09 | 0.03 | -0.10 | 0.05 | 1.323 | 1.148 | 126.86 | 21.2 |
| 11.0 | 0.29 | 0.50 | 0.52 | -0.04 | 0.03 | -0.04 | 2.84 | 2.96 | 3.01 | 0.01 | -0.11 | 0.03 | 1.305 | 1.125 | 125.39 | 20.7 |
| 11.1 | 0.31 | 0.51 | 0.54 | -0.03 | 0.03 | -0.03 | 2.75 | 2.86 | 2.94 | 0.01 | -0.09 | 0.01 | 1.292 | 1.103 | 124.12 | 20.1 |
| 11.2 | 0.37 | 0.53 | 0.52 | -0.04 | 0.01 | -0.02 | 2.67 | 2.82 | 2.93 | 0.01 | -0.13 | 0.02 | 1.289 | 1.089 | 123.58 | 19.8 |
| 11.3 | 0.40 | 0.52 | 0.49 | -0.04 | 0.08 | -0.03 | 2.63 | 2.80 | 2.86 | -0.02 | -0.15 | 0.01 | 1.279 | 1.080 | 123.73 | 19.6 |
| 11.4 | 0.44 | 0.49 | 0.48 | -0.03 | 0.12 | -0.02 | 2.62 | 2.75 | 2.79 | -0.03 | -0.09 | 0.00 | 1.270 | 1.070 | 123.62 | 19.3 |
| 11.5 | 0.42 | 0.50 | 0.50 | 0.00 | 0.09 | -0.02 | 2.62 | 2.70 | 2.75 | -0.03 | -0.04 | 0.00 | 1.265 | 1.063 | 123.90 | 19.2 |
| 11.6 | 0.38 | 0.47 | 0.49 | -0.01 | 0.07 | 0.00 | 2.56 | 2.68 | 2.75 | -0.01 | -0.05 | -0.01 | 1.255 | 1.061 | 124.75 | 19.2 |
| 11.7 | 0.40 | 0.43 | 0.43 | -0.01 | 0.09 | 0.01 | 2.50 | 2.61 | 2.71 | -0.02 | -0.06 | 0.02 | 1.237 | 1.053 | 124.88 | 19.1 |
| 11.8 | 0.43 | 0.46 | 0.46 | -0.01 | 0.12 | -0.03 | 2.45 | 2.52 | 2.60 | -0.03 | -0.02 | 0.03 | 1.228 | 1.027 | 122.88 | 18.4 |
| 11.9 | 0.49 | 0.53 | 0.53 | 0.01 | 0.09 | -0.03 | 2.45 | 2.50 | 2.63 | -0.04 | 0.03 | 0.00 | 1.245 | 1.016 | 122.53 | 18.0 |
| 12.0 | 0.50 | 0.55 | 0.49 | 0.03 | 0.04 | -0.02 | 2.50 | 2.54 | 2.66 | -0.01 | 0.04 | -0.01 | 1.251 | 1.026 | 124.78 | 18.2 |
| 12.1 | 0.47 | 0.54 | 0.47 | 0.01 | 0.02 | 0.00 | 2.52 | 2.52 | 2.64 | 0.00 | 0.02 | -0.01 | 1.245 | 1.028 | 126.09 | 18.3 |
| 12.2 | 0.44 | 0.58 | 0.46 | 0.00 | 0.01 | -0.02 | 2.53 | 2.54 | 2.66 | -0.02 | 0.01 | 0.01 | 1.248 | 1.032 | 127.63 | 18.4 |
| 12.3 | 0.40 | 0.58 | 0.41 | 0.03 | 0.00 | -0.02 | 2.53 | 2.60 | 2.67 | -0.02 | -0.01 | -0.02 | 1.246 | 1.043 | 130.09 | 18.8 |
| 12.4 | 0.36 | 0.52 | 0.36 | 0.04 | 0.03 | -0.01 | 2.52 | 2.67 | 2.66 | 0.02 | -0.03 | -0.02 | 1.237 | 1.057 | 132.89 | 19.2 |
| 12.5 | 0.34 | 0.44 | 0.33 | -0.01 | 0.05 | -0.01 | 2.51 | 2.67 | 2.65 | 0.02 | -0.01 | -0.03 | 1.226 | 1.064 | 134.78 | 19.4 |
| 12.6 | 0.32 | 0.39 | 0.27 | 0.00 | 0.03 | 0.02 | 2.51 | 2.70 | 2.68 | 0.00 | 0.02 | -0.04 | 1.220 | 1.078 | 137.65 | 19.9 |
| 12.7 | 0.28 | 0.29 | 0.15 | 0.00 | 0.00 | 0.03 | 2.53 | 2.69 | 2.65 | 0.00 | 0.01 | 0.00 | 1.199 | 1.094 | 140.86 | 20.5 |
| 12.8 | 0.19 | 0.24 | 0.10 | -0.01 | 0.02 | 0.01 | 2.55 | 2.66 | 2.55 | 0.00 | -0.03 | 0.00 | 1.177 | 1.099 | 142.53 | 20.8 |
| 13.0 | 0.12 | 0.10 | 0.06 | 0.01 | 0.02 | 0.04 | 2.43 | 2.63 | 2.50 | 0.00 | 0.04 | -0.03 | 1.143 | 1.102 | 145.19 | 21.3 |
| 13.5 | -0.19 | -0.26 | -0.22 | 0.00 | 0.03 | -0.01 | 2.27 | 2.42 | 2.39 | -0.03 | -0.03 | -0.01 | 1.036 | 1.138 | 155.71 | 23.8 |
| 14.0 | -0.45 | -0.41 | -0.44 | 0.00 | -0.07 | 0.01 | 1.98 | 2.03 | 2.02 | 0.05 | 0.04 | 0.03 | 0.901 | 1.116 | 158.32 | 25.8 |
| 14.5 | -0.38 | -0.45 | -0.47 | -0.03 | 0.03 | 0.00 | 1.58 | 1.70 | 1.72 | 0.01 | -0.06 | 0.00 | 0.802 | 1.038 | 152.56 | 25.8 |
| 15.0 | -0.34 | -0.39 | -0.38 | -0.02 | 0.03 | -0.02 | 1.39 | 1.39 | 1.36 | 0.00 | -0.01 | 0.00 | 0.728 | 0.949 | 144.21 | 25.1 |
| 15.5 | -0.25 | -0.27 | -0.29 | 0.00 | 0.00 | 0.00 | 1.18 | 1.18 | 1.20 | -0.01 | 0.00 | -0.01 | 0.688 | 0.863 | 135.62 | 23.4 |
| 16.0 | -0.18 | -0.18 | -0.19 | 0.00 | 0.02 | -0.01 | 1.04 | 1.04 | 1.04 | 0.00 | -0.02 | 0.01 | 0.662 | 0.788 | 127.72 | 21.7 |
| 16.5 | -0.09 | -0.09 | -0.10 | -0.02 | 0.03 | 0.00 | 0.95 | 0.96 | 0.95 | 0.00 | 0.00 | 0.01 | 0.657 | 0.724 | 121.04 | 19.6 |
| 17.0 | -0.04 | -0.02 | -0.04 | 0.00 | 0.00 | 0.00 | 0.86 | 0.89 | 0.88 | 0.00 | 0.03 | 0.00 | 0.650 | 0.676 | 116.45 | 18.2 |
| 17.5 | 0.03 | -0.01 | 0.00 | 0.01 | 0.00 | -0.01 | 0.85 | 0.85 | 0.89 | -0.01 | 0.02 | -0.01 | 0.660 | 0.656 | 116.29 | 17.1 |
| 18.0 | 0.03 | 0.03 | 0.00 | 0.00 | 0.00 | 0.00 | 0.80 | 0.81 | 0.78 | 0.00 | -0.01 | 0.00 | 0.639 | 0.624 | 113.78 | 16.9 |
| 18.5 | 0.07 | 0.05 | 0.06 | 0.01 | -0.01 | 0.00 | 0.72 | 0.71 | 0.68 | 0.00 | 0.02 | -0.01 | 0.617 | 0.569 | 106.70 | 16.0 |
| 19.0 | 0.10 | 0.09 | 0.10 | 0.00 | -0.01 | 0.00 | 0.67 | 0.70 | 0.69 | -0.02 | -0.01 | -0.01 | 0.629 | 0.546 | 105.12 | 14.8 |
| 19.5 | 0.13 | 0.08 | 0.08 | 0.00 | 0.01 | -0.01 | 0.63 | 0.61 | 0.61 | 0.00 | 0.00 | 0.01 | 0.599 | 0.514 | 101.52 | 15.1 |
| 20.0 | 0.11 | 0.13 | 0.12 | 0.00 | -0.01 | 0.00 | 0.59 | 0.54 | 0.55 | -0.02 | 0.00 | 0.00 | 0.589 | 0.475 | 96.24 | 14.3 |
| 20.5 | 0.13 | 0.15 | 0.14 | 0.01 | 0.01 | 0.01 | 0.56 | 0.51 | 0.51 | 0.00 | 0.00 | 0.00 | 0.586 | 0.450 | 93.46 | 13.7 |
| 21.0 | 0.15 | 0.18 | 0.17 | 0.01 | 0.00 | 0.00 | 0.45 | 0.47 | 0.45 | 0.02 | 0.01 | -0.01 | 0.570 | 0.399 | 84.88 | 13.1 |
| 21.5 | 0.20 | 0.21 | 0.22 | -0.01 | 0.01 | 0.00 | 0.41 | 0.43 | 0.41 | 0.00 | 0.00 | -0.01 | 0.582 | 0.358 | 78.05 | 11.5 |
| 22.0 | 0.24 | 0.25 | 0.25 | 0.00 | -0.01 | 0.00 | 0.39 | 0.39 | 0.41 | -0.01 | 0.01 | 0.00 | 0.597 | 0.333 | 74.32 | 10.3 |
| 22.5 | 0.24 | 0.25 | 0.26 | 0.00 | 0.00 | 0.01 | 0.37 | 0.37 | 0.36 | 0.00 | 0.00 | -0.01 | 0.590 | 0.311 | 70.98 | 10.1 |
| 23.0 | 0.25 | 0.27 | 0.28 | -0.01 | 0.00 | 0.00 | 0.31 | 0.33 | 0.33 | 0.00 | 0.00 | 0.02 | 0.583 | 0.275 | 64.16 | 9.7 |
| 23.5 | 0.29 | 0.28 | 0.29 | 0.00 | 0.00 | 0.00 | 0.26 | 0.28 | 0.30 | 0.00 | 0.01 | 0.01 | 0.589 | 0.239 | 56.86 | 8.8 |
| 24.0 | 0.31 | 0.31 | 0.31 | 0.00 | -0.01 | 0.00 | 0.25 | 0.26 | 0.26 | 0.00 | 0.00 | 0.00 | 0.597 | 0.216 | 52.47 | 8.0 |
| 24.5 | 0.34 | 0.34 | 0.34 | 0.00 | 0.00 | 0.00 | 0.21 | 0.21 | 0.22 | 0.00 | 0.00 | 0.00 | 0.608 | 0.175 | 43.54 | 7.0 |

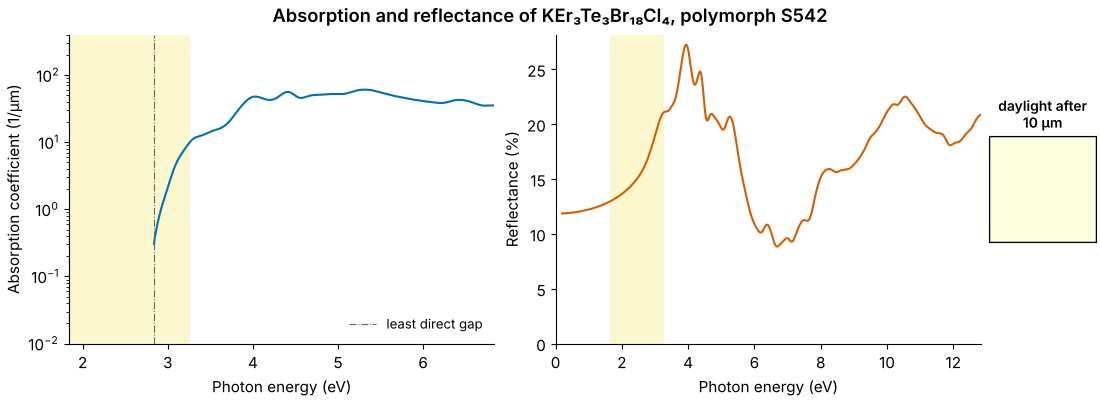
The absorption coefficient of the mean permittivity (left), and the reflectance face on as a mean over polarisations, smoothed by 0.05 eV (middle), moved up by 0.58 eV to HSE06's gap. Yellow marks the visible range. The square is the colour of daylight after 10 µm of the crystal, with no loss to reflection.

Daylight that has passed 10 µm of the crystal has the CIELAB coordinates L* 100, a* -8, b* 16, which is pale yellow-green. With no shift it has L* 81, a* 36, b* 137, which is yellow. Daylight and the eye are the CIE's standards, D65 and the observer of 1931.

These are the most prominent peaks of the mean ε₂ between bands below 13 eV, after smoothing by 0.1 eV. The shares are those of the transitions within 0.25 eV of each, by the shells on which they start and end.

| Energy (eV) | ε₂ | Largest shares |
| --- | --- | --- |
| 4.00 | 5.45 | Br p → Br p 40% and Br p → Te p 40% |
| 10.02 | 3.87 | Br p → Er d 16%, Br p → Br d 15% and Br p → Br p 13% |

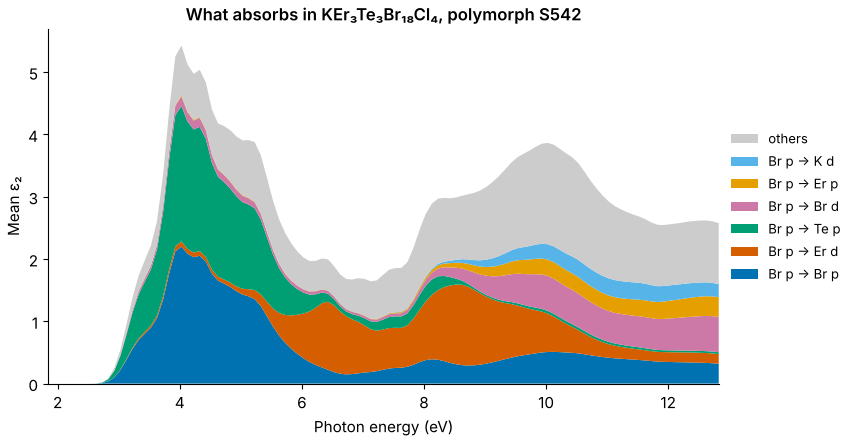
The mean ε₂, moved up by 0.58 eV to HSE06's gap, smoothed by 0.1 eV and split by the shells on which its transitions start and end. The shares are those at the coarser mesh's points, by the states' weights in the atoms' spheres.

#### Energy loss and films

A fast electron loses energy in proportion to −Im(1/ε), which peaks at a plasmon, where ε₁ passes through zero. A peak at which ε₁ stays far from zero comes from transitions between bands, and the main plasmon can lie above the range shown. Local fields, which are left out, move such peaks, and transitions above 30 eV count here only by their static part.

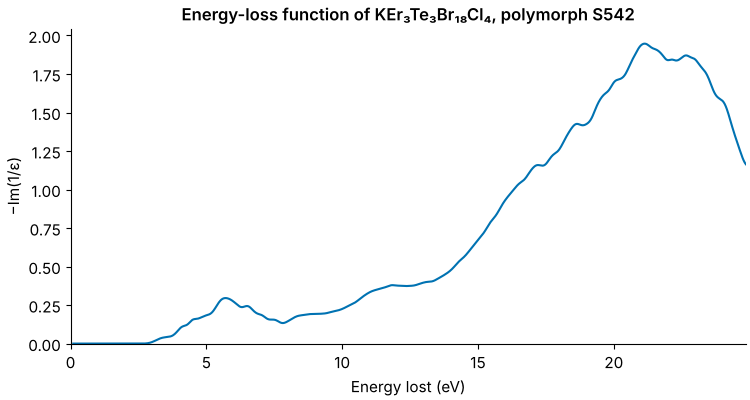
The loss function of the mean permittivity, as fast electrons would see it at small angles, moved up by 0.58 eV to HSE06's gap, smoothed by 0.1 eV.

| Peak (eV) | −Im(1/ε) | ε₁ there | ε₂ there |
| --- | --- | --- | --- |
| 21.14 | 1.95 | 0.18 | 0.44 |

A free-standing film of thickness d passes the share |(1 − r²) e^(iδ) / (1 − r² e^(2iδ))|² of the light, with r = (√ε − 1)/(√ε + 1) and δ = 2π √ε d/λ. The table gives it in %, for the mean permittivity.

| Wavelength (nm) | 50 nm | 200 nm | 1000 nm |
| --- | --- | --- | --- |
| 193 | 11.3 | 0.0 | 0.0 |
| 248 | 6.4 | 0.0 | 0.0 |
| 355 | 32.3 | 3.8 | 0.0 |
| 405 | 44.2 | 26.3 | 1.7 |
| 486 | 53.8 | 90.8 | 54.5 |
| 589 | 61.2 | 57.2 | 58.3 |
| 656 | 65.5 | 66.8 | 59.5 |
| 1064 | 82.3 | 79.7 | 96.1 |
| 1550 | 90.6 | 61.8 | 68.0 |
| 2500 | 96.1 | 68.8 | 66.8 |

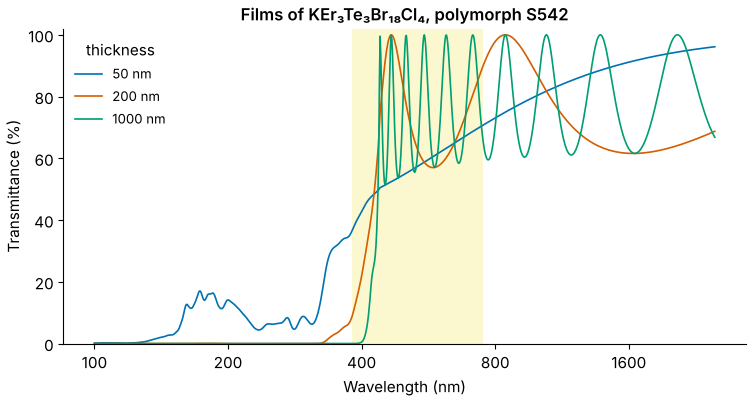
The transmittance of free-standing films of fine grains, with their interference fringes, moved up by 0.58 eV to HSE06's gap. Yellow marks the visible range.

#### Refractive index

Under the gap the principal indices are the roots of the tensor's eigenvalues, and the birefringence is the greatest less the least. The lattice's part, which lowers the index in the infrared, is left out.

| Wavelength (nm) | Least | Middle | Greatest | Mean | Birefringence |
| --- | --- | --- | --- | --- | --- |
| 486 | 2.226 | 2.247 | 2.406 | 2.293 | 0.179 |
| 589 | 2.138 | 2.157 | 2.269 | 2.188 | 0.131 |
| 656 | 2.109 | 2.127 | 2.228 | 2.155 | 0.119 |
| 1064 | 2.047 | 2.063 | 2.144 | 2.085 | 0.096 |
| 1550 | 2.030 | 2.046 | 2.121 | 2.066 | 0.091 |
| 2500 | 2.021 | 2.036 | 2.109 | 2.056 | 0.088 |
| 5000 | 2.017 | 2.032 | 2.104 | 2.051 | 0.087 |

The Abbe number is (n₅₈₉ − 1)/(n₄₈₆ − n₆₅₆) = 1.1879/0.13833 = 9. Infrared phonons and excitons, which are missing, would both lower it.

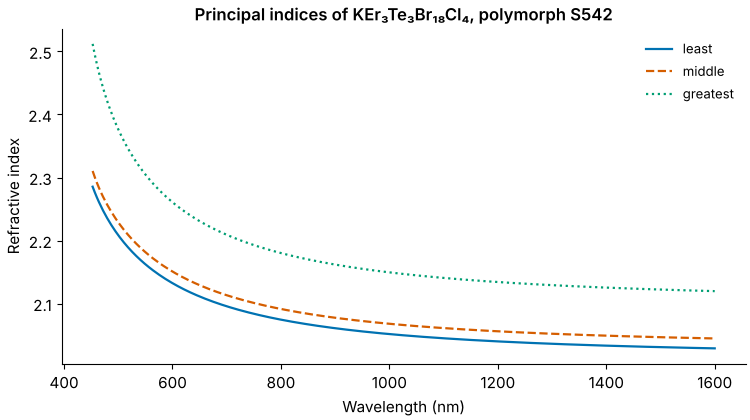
The three principal refractive indices where the crystal doesn't absorb by direct transitions, moved up by 0.58 eV to HSE06's gap. The lattice's part is left out.

Up to 2.13 eV the mean permittivity fits Sellmeier's form n² = 2.5072 + 1.6953 λ²/(λ² − 0.08925), with λ in µm, and misses by 3.0e-04 as a root mean square. From it come the group index, n − λ dn/dλ, and the dispersion of the group velocity, λ³/(2πc²) d²n/dλ². The lattice's part, which turns the dispersion negative in the infrared, is left out.

| Wavelength (nm) | Index | Group index | Dispersion (fs²/mm) |
| --- | --- | --- | --- |
| 589 | 2.189 | 2.550 | 1590 |
| 656 | 2.155 | 2.415 | 1184 |
| 1064 | 2.085 | 2.161 | 471 |
| 1550 | 2.066 | 2.099 | 283 |
| 2500 | 2.056 | 2.068 | 164 |

#### Excitons

The gap is indirect, so this is the exciton between the two band edges, and not the one that light makes directly. The band structure's run gave the edges' curvatures along x, y and z, as inverse masses in units of the free electron's: 0.814, 0.052, 0.063 for holes and 0.483, 0.220, 0.042 for electrons. Their means are 0.310 and 0.248, so the reduced mass is μ = 1/(0.310 + 0.248) = 1.792. With the electronic permittivity ε = 4.20, the hydrogen model binds an exciton by 13.606 eV × μ/ε² = 1381 meV, at a radius of 0.529 Å × ε/μ = 1.2 Å. That radius is under 8 Å, the least at which the model is trusted here, so the number only says that the exciton is tightly bound.

#### As a solar absorber

A film of thickness d with a mirror behind it absorbs the share 1 − exp(−2αd) of each energy in the standard spectrum AM1.5G (ASTM G173, 1000 W/m²), which gives its short-circuit current J. Its dark current is taken as the emission of a perfect absorber with its gap of 2.7842 eV, without spin–orbit coupling, at 300 K: J₀ = 2πq (kT)³ (x² + 2x + 2) exp(−x)/(h³c²) = 5.46e-41 mA/cm², with q the electron's charge and x the gap over kT. So a weak edge lowers the current, and isn't allowed to raise the open-circuit voltage, V = kT ln(J/J₀ + 1)/q. The efficiency is the greatest power on the diode's curve, J × V × the fill factor, over the sunlight's. All the sunlight above the gap would give 3.2 mA/cm² and 7.4%, which is Shockley and Queisser's limit. Defects, reflection and transport are left out.

| Thickness (nm) | J (mA/cm²) | Share of the light above the gap (%) | V (V) | Fill factor | Efficiency (%) |
| --- | --- | --- | --- | --- | --- |
| 50 | 1.17 | 36 | 2.401 | 0.941 | 2.6 |
| 100 | 1.61 | 50 | 2.409 | 0.941 | 3.6 |
| 200 | 2.00 | 62 | 2.415 | 0.941 | 4.5 |
| 500 | 2.41 | 75 | 2.419 | 0.941 | 5.5 |
| 1000 | 2.63 | 82 | 2.422 | 0.941 | 6.0 |
| 2000 | 2.76 | 86 | 2.423 | 0.941 | 6.3 |
| 5000 | 2.82 | 87 | 2.423 | 0.941 | 6.4 |

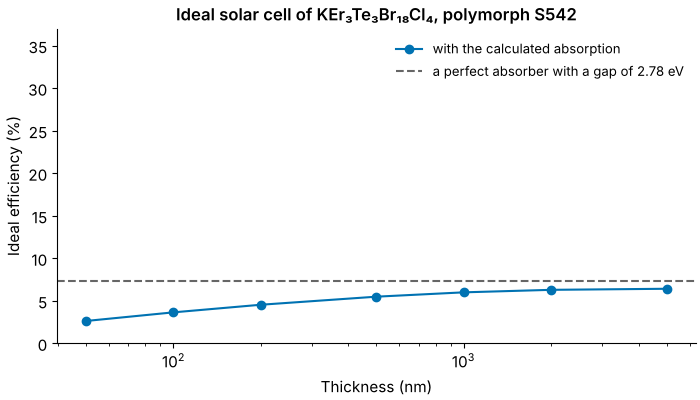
An ideal solar cell's efficiency against the film's thickness, with two passes of the light and a perfect absorber's dark current.

#### Error bars

Each value was found again from the coarser mesh's spectrum, and with the gap raised by its own error bar. Its error bar is the root of the sum of the two changes' squares. That covers the sampling of the Brillouin zone alone. The last column has each value with r²SCAN+rVV10's own gap, and so shows how much it hangs on the functional. Neither covers excitons, local fields or the lattice's motion.

|  | Finer mesh | Coarser mesh | Gap raised by its error bar | ± | With no shift |
| --- | --- | --- | --- | --- | --- |
| Mean electronic permittivity after the shift | 4.202 | 4.204 | 4.201 | 0.002 | 4.535 |
| Least principal permittivity | 4.062 | 4.068 | 4.061 | 0.006 | 4.368 |
| Greatest principal permittivity | 4.420 | 4.420 | 4.418 | 0.001 | 4.798 |
| Mean index at 589 nm | 2.1879 | 2.1885 | 2.1874 | 0.0008 | 2.3752 |
| Birefringence at 589 nm without local fields | 0.1309 | 0.1290 | 0.1307 | 0.0019 | 0.2106 |
| Abbe number | 8.6 | 8.6 | 8.6 | 0.0 | – |
| Energy at which absorption first reaches 1 per µm (eV) | 2.921 | 2.901 | 2.923 | 0.019 | 2.366 |
| Absorption 0.5 eV above the least direct gap (1/µm) | 11.96 | 11.82 | 11.97 | 0.14 | 9.80 |
| Absorption 1 eV above the least direct gap (1/µm) | 31.43 | 32.40 | 31.44 | 0.97 | 26.52 |
| Ideal solar efficiency of a 500 nm film (%) | 5.49 | 5.65 | 5.43 | 0.17 | 14.52 |
| Ideal solar efficiency of a 2 µm film (%) | 6.30 | 6.34 | 6.19 | 0.11 | 16.27 |
| Solar limit of a perfect absorber with the same gap (%) | 7.37 | 7.37 | 7.34 | 0.03 | 18.44 |
| Reflectance at 589 nm (%) | 13.88 | 13.89 | 13.88 | 0.01 | 16.59 |

The error bar of HSE06's gaps is the 0.0020 eV between its two meshes, and covers the mesh alone.

#### Limits

The least gap is 0.05 eV under the least direct one, and absorption between the two, which needs a phonon, is left out.

HSE06's own direct gap is as low as 2.81 eV at its few points, so the single shift's 2.84 eV is too high.

The shift rests on HSE06. Another hybrid can give another gap, which the error bars don't cover.

The exciton's radius is too small for the hydrogen model, so its binding is only a rough size.

Local fields differ between the axes, so they can change the birefringence by far more than its error bar here. A self-consistent response to a field includes them, and this spectrum doesn't.

Gaussians at a few k-points give the absorption just above the edge as separate bumps, and what they spill under the least direct gap is cut from ε₂ but kept in ε₁. So the onset and any thin film's efficiency are rough.

```

that is more than the sum rule allowed for, which gave no true bound
local fields are still left out, and the other values, tables and pictures keep the first bands
wall time: 5883 s on 16 CPU cores (AMD EPYC)
```

Further known sources of error: the limited number of empty bands.

## Carrier masses

The bands are VASP's, in r²SCAN, with a Hubbard U where the polymorph has one.

### Carrier masses of KEr3Te3Br18Cl4 (S542)

State S542 stands for the polymorph. Values are also given for S530, which has no share of its own.

### Ordering S542

#### The bands

The cell, in Å, is the one relaxed in r²SCAN+rVV10, with 58 atoms. Tensors below are in its Cartesian frame, directions in square brackets are the nearest short multiples of its vectors, within 8°, and k-points are fractions of its reciprocal vectors.

```
    6.8860     0.0144     0.0033
    2.6265    15.8175    -0.0132
    2.3333     0.4059    18.7128
```

The density was found in r²SCAN without spin–orbit coupling, in VASP, with plane waves to 500 eV on a 4×2×2 mesh. rVV10, which serves the forces, is left out. The last run stopped on the change in energy, with the density's residual still at 0.027.

VASP printed these iterations, with the energy, its change and the residuals:

```
       N       E                     dE             d eps       ncg     rms          rms(c)
DAV:   1    -0.973841010185E+03   -0.97384E+03   -0.83589E+00 10560   0.985E+00    0.456E+00
DAV:   2    -0.973737412548E+03    0.10360E+00   -0.10432E+00 11865   0.373E+00    0.736E+00
DAV:   3    -0.973765482364E+03   -0.28070E-01   -0.10193E-01 12645   0.109E+00    0.843E+00
DAV:   4    -0.973718208313E+03    0.47274E-01   -0.77606E-02 12150   0.113E+00    0.523E+00
DAV:   5    -0.973728531698E+03   -0.10323E-01   -0.11906E-01 11310   0.654E-01    0.246E+00
DAV:   6    -0.973719050750E+03    0.94809E-02   -0.12436E-02 11715   0.397E-01    0.186E+00
DAV:   7    -0.973715826683E+03    0.32241E-02   -0.13202E-02 10065   0.211E-01    0.123E+00
DAV:   8    -0.973715514653E+03    0.31203E-03   -0.22003E-03 11745   0.129E-01    0.848E-01
DAV:   9    -0.973715284892E+03    0.22976E-03   -0.29859E-04  5940   0.707E-02    0.553E-01
DAV:  10    -0.973715109170E+03    0.17572E-03   -0.12349E-03  8400   0.940E-02    0.324E-01
DAV:  11    -0.973715129058E+03   -0.19888E-04   -0.13657E-04  4500   0.762E-02    0.269E-01
DAV:  12    -0.973715134743E+03   -0.56849E-05   -0.65987E-05  4320   0.654E-02
   1 F= -.97371513E+03 E0= -.97371513E+03  d E =-.132503E-13
```

Transport needs the bands' slopes within a few kT of each edge, which a uniform mesh smooths over where a valley is narrow. So the levels were found on a 6×4×4 mesh. No band bends sharply enough near an edge to need a finer spacing there. The mesh has 52 distinct k-points. 40 valence and 16 conduction bands come within 1.2 eV of the edges, and BoltzTraP2 fitted each by a Fourier series that reaches 138 Å in real space. The density, the levels and the fit took 3283 s on 60 CPUs (AMD EPYC).

These are the levels in eV that VASP returned at those k-points, beginning with the nearest to either edge. V1 is the highest valence level and C1 the lowest conduction level.

| k | V3 | V2 | V1 | C1 | C2 | C3 |
| --- | --- | --- | --- | --- | --- | --- |
| (0, 0, 0) | −0.5222 | −0.5201 | −0.4469 | 1.8313 | 1.9398 | 2.0632 |
| (0, 0, 0.25) | −0.5209 | −0.5168 | −0.4516 | 1.8323 | 1.9405 | 2.0590 |
| (0, 0, 0.5) | −0.5212 | −0.5107 | −0.4572 | 1.8333 | 1.9413 | 2.0549 |
| (0, 0.25, −0.25) | −0.5263 | −0.5098 | −0.4555 | 1.8382 | 1.9398 | 2.0550 |
| (0, 0.25, 0) | −0.5268 | −0.5146 | −0.4538 | 1.8384 | 1.9391 | 2.0573 |
| (0, 0.25, 0.5) | −0.5278 | −0.5087 | −0.4588 | 1.8391 | 1.9390 | 2.0558 |
| (0, 0.25, 0.25) | −0.5288 | −0.5136 | −0.4568 | 1.8393 | 1.9383 | 2.0581 |
| (0.167, 0, 0) | −0.5929 | −0.4691 | −0.3733 | 1.8625 | 1.9686 | 2.0658 |
| (0.167, 0, −0.25) | −0.5928 | −0.4693 | −0.3737 | 1.8629 | 1.9681 | 2.0681 |
| (0.167, 0.25, −0.25) | −0.5921 | −0.4705 | −0.3737 | 1.8708 | 1.9666 | 2.0691 |
| (0.167, 0.25, 0) | −0.5945 | −0.4681 | −0.3745 | 1.8710 | 1.9661 | 2.0690 |
| (0, 0.5, 0.5) | −0.5354 | −0.5068 | −0.4602 | 1.8454 | 1.9368 | 2.0557 |
| (0.167, 0, 0.25) | −0.5950 | −0.4657 | −0.3775 | 1.8631 | 1.9685 | 2.0644 |
| (0, 0.5, 0.25) | −0.5325 | −0.5084 | −0.4610 | 1.8458 | 1.9376 | 2.0532 |
| (0.167, 0.25, 0.5) | −0.5936 | −0.4685 | −0.3777 | 1.8707 | 1.9679 | 2.0648 |
| (0.167, 0, 0.5) | −0.5950 | −0.4658 | −0.3779 | 1.8634 | 1.9680 | 2.0666 |
| (0, 0.5, 0) | −0.5289 | −0.5110 | −0.4617 | 1.8462 | 1.9384 | 2.0508 |
| (0.167, −0.25, 0) | −0.5923 | −0.4665 | −0.3781 | 1.8604 | 1.9647 | 2.0689 |
| (0.167, 0.5, −0.25) | −0.5915 | −0.4677 | −0.3783 | 1.8692 | 1.9643 | 2.0689 |
| (0.167, −0.25, −0.25) | −0.5920 | −0.4664 | −0.3785 | 1.8613 | 1.9658 | 2.0678 |
| (0.167, 0.25, 0.25) | −0.5960 | −0.4661 | −0.3786 | 1.8709 | 1.9674 | 2.0647 |
| (0.167, 0.5, 0) | −0.5943 | −0.4656 | −0.3792 | 1.8687 | 1.9624 | 2.0722 |
| (0.167, −0.25, 0.25) | −0.5936 | −0.4652 | −0.3802 | 1.8606 | 1.9636 | 2.0699 |
| (0.167, 0.5, 0.5) | −0.5915 | −0.4678 | −0.3803 | 1.8687 | 1.9645 | 2.0673 |
| (0.167, −0.25, 0.5) | −0.5931 | −0.4651 | −0.3806 | 1.8614 | 1.9646 | 2.0689 |
| (0.167, 0.5, 0.25) | −0.5943 | −0.4657 | −0.3813 | 1.8683 | 1.9626 | 2.0706 |
| (0.5, 0.5, 0) | −0.6361 | −0.6058 | −0.5602 | 1.8829 | 2.0049 | 2.0910 |
| (0.5, 0.5, 0.25) | −0.6364 | −0.6079 | −0.5627 | 1.8857 | 2.0020 | 2.0907 |
| (0.5, 0.5, 0.5) | −0.6368 | −0.6101 | −0.5651 | 1.8887 | 1.9989 | 2.0905 |
| (0.5, 0.25, 0) | −0.6415 | −0.6069 | −0.5579 | 1.8890 | 1.9983 | 2.0922 |
| (0.333, 0.5, 0) | −0.6456 | −0.5292 | −0.4360 | 1.8896 | 2.0074 | 2.0676 |
| (0.333, 0.5, 0.25) | −0.6478 | −0.5290 | −0.4381 | 1.8898 | 2.0075 | 2.0659 |
| (0.333, −0.25, 0) | −0.6490 | −0.5293 | −0.4373 | 1.8898 | 1.9990 | 2.0702 |
| (0.333, −0.25, 0.25) | −0.6505 | −0.5292 | −0.4391 | 1.8905 | 1.9988 | 2.0683 |
| (0.5, 0.25, 0.25) | −0.6416 | −0.6107 | −0.5598 | 1.8907 | 1.9971 | 2.0921 |
| (0.333, −0.25, −0.25) | −0.6468 | −0.5311 | −0.4379 | 1.8911 | 2.0002 | 2.0684 |
| (0.333, 0.5, −0.25) | −0.6417 | −0.5322 | −0.4363 | 1.8916 | 2.0069 | 2.0674 |
| (0.333, −0.25, 0.5) | −0.6483 | −0.5309 | −0.4396 | 1.8917 | 2.0000 | 2.0665 |
| (0.333, 0.5, 0.5) | −0.6438 | −0.5320 | −0.4383 | 1.8918 | 2.0069 | 2.0656 |
| (0.5, 0.25, −0.25) | −0.6411 | −0.6065 | −0.5613 | 1.8922 | 1.9947 | 2.0910 |
| (0.5, 0.25, 0.5) | −0.6410 | −0.6104 | −0.5632 | 1.8941 | 1.9933 | 2.0909 |
| (0.5, 0, 0) | −0.6462 | −0.6090 | −0.5558 | 1.8955 | 1.9919 | 2.0935 |
| (0.333, 0.25, 0.25) | −0.6479 | −0.5305 | −0.4350 | 1.8958 | 2.0097 | 2.0662 |
| (0.333, 0.25, 0) | −0.6459 | −0.5294 | −0.4330 | 1.8964 | 2.0094 | 2.0653 |
| (0.333, 0, 0.25) | −0.6500 | −0.5307 | −0.4359 | 1.8966 | 2.0005 | 2.0693 |
| (0.333, 0, 0) | −0.6494 | −0.5297 | −0.4342 | 1.8968 | 2.0004 | 2.0687 |
| (0.5, 0, 0.25) | −0.6450 | −0.6102 | −0.5587 | 1.8977 | 1.9899 | 2.0922 |
| (0.333, 0, 0.5) | −0.6465 | −0.5318 | −0.4368 | 1.8979 | 2.0014 | 2.0670 |
| (0.333, 0.25, 0.5) | −0.6429 | −0.5329 | −0.4356 | 1.8979 | 2.0086 | 2.0660 |
| (0.333, 0, −0.25) | −0.6460 | −0.5308 | −0.4351 | 1.8981 | 2.0013 | 2.0664 |
| (0.333, 0.25, −0.25) | −0.6414 | −0.5319 | −0.4335 | 1.8986 | 2.0082 | 2.0651 |
| (0.5, 0, 0.5) | −0.6448 | −0.6110 | −0.5618 | 1.9001 | 1.9878 | 2.0909 |

BoltzTraP2 returned −0.3631 eV for the valence band's top and 1.8313 eV for the conduction band's bottom. Their difference is a gap of 2.194 eV, against 2.207 eV in the run that relaxed the cell, which had rVV10 and other settings. The gap is left as it is, with no hybrid's correction.

A series can swing between its points, so 40 further k-points beside the edges were calculated and kept out of the fit:

| k | V1 calculated | V1 fitted | C1 calculated | C1 fitted |
| --- | --- | --- | --- | --- |
| (0.005, −0.018, −0.011) | −0.4466 | −0.4469 | 1.8313 | 1.8314 |
| (−0.026, −0.013, 0.028) | −0.4383 | −0.4439 | 1.8323 | 1.8325 |
| (−0.016, 0.048, −0.071) | −0.4446 | −0.4465 | 1.8318 | 1.8319 |
| (−0.068, 0.088, 0.057) | −0.4120 | −0.4291 | 1.8372 | 1.8378 |
| (0.005, −0.018, 0.239) | −0.4514 | −0.4512 | 1.8322 | 1.8322 |
| (−0.026, −0.013, 0.278) | −0.4415 | −0.4490 | 1.8334 | 1.8335 |
| (−0.016, 0.048, 0.179) | −0.4450 | −0.4487 | 1.8324 | 1.8326 |
| (−0.068, 0.088, 0.307) | −0.4152 | −0.4334 | 1.8384 | 1.8388 |
| (0.005, −0.018, 0.489) | −0.4569 | −0.4571 | 1.8334 | 1.8333 |
| (−0.026, −0.013, −0.472) | −0.4482 | −0.4536 | 1.8343 | 1.8343 |
| (−0.016, 0.048, 0.429) | −0.4522 | −0.4553 | 1.8337 | 1.8337 |
| (−0.068, 0.088, −0.443) | −0.4203 | −0.4361 | 1.8388 | 1.8390 |
| (0.005, 0.232, −0.011) | −0.4526 | −0.4528 | 1.8378 | 1.8378 |
| (−0.026, 0.237, 0.028) | −0.4441 | −0.4506 | 1.8376 | 1.8379 |
| (−0.016, 0.298, −0.071) | −0.4521 | −0.4549 | 1.8400 | 1.8402 |
| (−0.068, 0.338, 0.057) | −0.4196 | −0.4374 | 1.8452 | 1.8455 |
| (0.005, 0.232, −0.261) | −0.4544 | −0.4550 | 1.8377 | 1.8377 |
| (−0.026, 0.237, −0.222) | −0.4470 | −0.4520 | 1.8374 | 1.8376 |
| (−0.016, 0.298, −0.321) | −0.4547 | −0.4567 | 1.8400 | 1.8402 |
| (−0.068, 0.338, −0.193) | −0.4208 | −0.4382 | 1.8445 | 1.8451 |
| (0.171, −0.018, −0.011) | −0.3730 | −0.3717 | 1.8633 | 1.8633 |
| (0.14, −0.013, 0.028) | −0.3784 | −0.3859 | 1.8546 | 1.8549 |
| (0.15, 0.048, −0.071) | −0.3746 | −0.3794 | 1.8594 | 1.8596 |
| (0.099, 0.088, 0.057) | −0.3951 | −0.4111 | 1.8468 | 1.8472 |
| (0.171, −0.018, 0.239) | −0.3770 | −0.3757 | 1.8639 | 1.8639 |
| (0.14, −0.013, 0.278) | −0.3832 | −0.3903 | 1.8554 | 1.8556 |
| (0.15, 0.048, 0.179) | −0.3788 | −0.3833 | 1.8598 | 1.8600 |
| (0.099, 0.088, 0.307) | −0.4008 | −0.4160 | 1.8478 | 1.8479 |
| (0.171, −0.018, −0.261) | −0.3737 | −0.3723 | 1.8638 | 1.8638 |
| (0.14, −0.013, −0.222) | −0.3781 | −0.3860 | 1.8549 | 1.8552 |
| (0.15, 0.048, −0.321) | −0.3768 | −0.3817 | 1.8598 | 1.8600 |
| (0.099, 0.088, −0.193) | −0.3933 | −0.4110 | 1.8466 | 1.8472 |
| (0.171, 0.232, −0.011) | −0.3735 | −0.3722 | 1.8719 | 1.8719 |
| (0.14, 0.237, 0.028) | −0.3799 | −0.3876 | 1.8637 | 1.8638 |
| (0.15, 0.298, −0.071) | −0.3773 | −0.3822 | 1.8676 | 1.8675 |
| (0.099, 0.338, 0.057) | −0.4004 | −0.4171 | 1.8560 | 1.8554 |
| (0.171, 0.232, −0.261) | −0.3731 | −0.3717 | 1.8717 | 1.8717 |
| (0.14, 0.237, −0.222) | −0.3783 | −0.3864 | 1.8634 | 1.8635 |
| (0.15, 0.298, −0.321) | −0.3780 | −0.3830 | 1.8673 | 1.8673 |
| (0.099, 0.338, −0.193) | −0.3979 | −0.4157 | 1.8556 | 1.8552 |

Over all the bands, weighted by how near each level is to its edge, the root mean square miss is 6.0 meV. The series overshoots the calculated edges by 10 meV at most.

#### Valleys and band edges

A valley is a minimum of a band's distance from the gap. Minima with a barrier of under 15 meV between them count as one valley, which is placed at a point of symmetry if it holds one, and its depth is that of its lowest point. These lie within 0.3 eV of their edge. Copies are those that symmetry makes, less any that are joined in that way, and more copies or bands hold more carriers at the same energy.

| Carriers | k | Depth (eV) | Copies | Bands |
| --- | --- | --- | --- | --- |
| holes | (0.217, 0.125, −0.125) | 0.000 | 2 | 1 |
| holes | (0.183, −0.125, 0.375) | 0.100 | 2 | 1 |
| holes | (0, 0, 0.5) | 0.158 | 1 | 1 |
| holes | (0, 0, 0.5) | 0.193 | 1 | 1 |
| holes | (0, 0.5, 0.5) | 0.214 | 1 | 1 |
| electrons | (0, 0, 0) | 0.000 | 1 | 1 |
| electrons | (0, 0.5, 0.5) | 0.106 | 1 | 1 |
| electrons | (0, 0.5, 0) | 0.220 | 1 | 1 |
| electrons | (0, 0.5, 0.5) | 0.274 | 1 | 1 |

The highest valence band is 0.19 eV wide among the calculated points, and the lowest conduction band 0.07 eV.

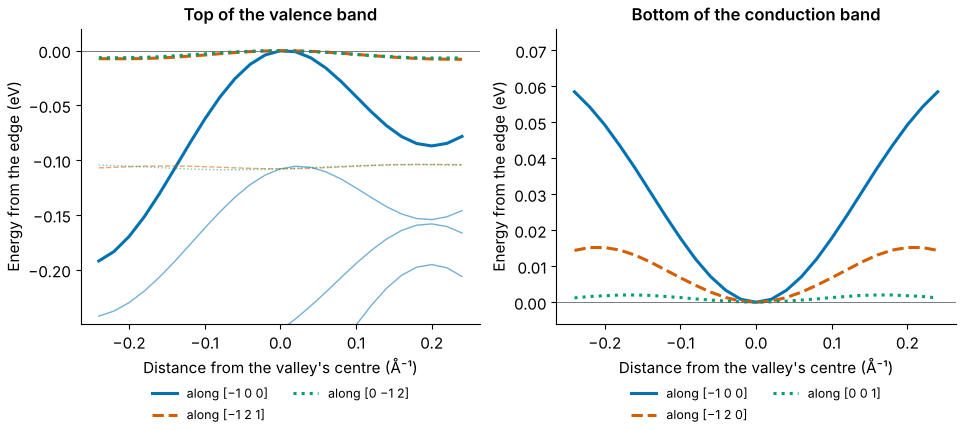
The interpolated bands of state S542 of KEr3Te3Br18Cl4 near each edge, in r²SCAN, along the three principal axes of that side's conductivity. Thick lines are the band at the edge, and thin ones any of the next three that come into view. The two panels have their own scales.

The band at the holes' edge, in eV from that edge, through k = (0.217, 0.125, −0.125):

| Distance (Å⁻¹) | Along [−1 0 0] | Along [−1 2 1] | Along [0 −1 2] |
| --- | --- | --- | --- |
| −0.24 | −0.1919 | −0.0074 | −0.0065 |
| −0.22 | −0.1833 | −0.0075 | −0.0066 |
| −0.20 | −0.1696 | −0.0075 | −0.0065 |
| −0.18 | −0.1517 | −0.0073 | −0.0062 |
| −0.16 | −0.1307 | −0.0068 | −0.0056 |
| −0.14 | −0.1079 | −0.0061 | −0.0048 |
| −0.12 | −0.0848 | −0.0051 | −0.0039 |
| −0.10 | −0.0626 | −0.0041 | −0.0030 |
| −0.08 | −0.0425 | −0.0029 | −0.0020 |
| −0.06 | −0.0256 | −0.0019 | −0.0012 |
| −0.04 | −0.0126 | −0.0010 | −0.0006 |
| −0.02 | −0.0040 | −0.0004 | −0.0002 |
| 0.00 | −0.0002 | −0.0002 | −0.0002 |
| 0.02 | −0.0011 | −0.0003 | −0.0004 |
| 0.04 | −0.0066 | −0.0007 | −0.0009 |
| 0.06 | −0.0159 | −0.0014 | −0.0017 |
| 0.08 | −0.0281 | −0.0024 | −0.0026 |
| 0.10 | −0.0419 | −0.0035 | −0.0036 |
| 0.12 | −0.0558 | −0.0046 | −0.0046 |
| 0.14 | −0.0684 | −0.0056 | −0.0054 |
| 0.16 | −0.0784 | −0.0065 | −0.0061 |
| 0.18 | −0.0848 | −0.0072 | −0.0066 |
| 0.20 | −0.0870 | −0.0077 | −0.0068 |
| 0.22 | −0.0847 | −0.0079 | −0.0068 |
| 0.24 | −0.0783 | −0.0080 | −0.0067 |

Its rise is its mean move away from the gap at ±0.04 Å⁻¹, and a parabola has m/mₑ = 3.81 eV Å² × k² over that rise. These masses are the fitted series' at this one point, and the next section's average over all the warm carriers. A rise that is smaller than the fit's miss of 6.0 meV gives only a rough one.

| Along | Rise (meV) | Mass (mₑ) |
| --- | --- | --- |
| [−1 0 0] | 9.40 | 0.65 |
| [−1 2 1] | 0.65 | 9.4 |
| [0 −1 2] | 0.55 | 11 |

The band at the electrons' edge, in eV from that edge, through k = (0, 0, 0):

| Distance (Å⁻¹) | Along [−1 0 0] | Along [−1 2 0] | Along [0 0 1] |
| --- | --- | --- | --- |
| −0.24 | 0.0585 | 0.0144 | 0.0012 |
| −0.22 | 0.0543 | 0.0152 | 0.0016 |
| −0.20 | 0.0493 | 0.0152 | 0.0018 |
| −0.18 | 0.0435 | 0.0145 | 0.0020 |
| −0.16 | 0.0373 | 0.0131 | 0.0020 |
| −0.14 | 0.0307 | 0.0112 | 0.0019 |
| −0.12 | 0.0241 | 0.0090 | 0.0016 |
| −0.10 | 0.0178 | 0.0068 | 0.0013 |
| −0.08 | 0.0120 | 0.0047 | 0.0009 |
| −0.06 | 0.0071 | 0.0028 | 0.0006 |
| −0.04 | 0.0033 | 0.0013 | 0.0003 |
| −0.02 | 0.0008 | 0.0003 | 0.0001 |
| 0.00 | 0.0000 | 0.0000 | 0.0000 |
| 0.02 | 0.0008 | 0.0003 | 0.0001 |
| 0.04 | 0.0033 | 0.0013 | 0.0003 |
| 0.06 | 0.0071 | 0.0028 | 0.0006 |
| 0.08 | 0.0120 | 0.0047 | 0.0009 |
| 0.10 | 0.0178 | 0.0068 | 0.0013 |
| 0.12 | 0.0241 | 0.0090 | 0.0016 |
| 0.14 | 0.0307 | 0.0112 | 0.0019 |
| 0.16 | 0.0373 | 0.0131 | 0.0020 |
| 0.18 | 0.0435 | 0.0145 | 0.0020 |
| 0.20 | 0.0493 | 0.0152 | 0.0018 |
| 0.22 | 0.0543 | 0.0152 | 0.0016 |
| 0.24 | 0.0585 | 0.0144 | 0.0012 |

Its rises and masses are found in the same way. A rise that is smaller than the fit's miss gives only a rough mass.

| Along | Rise (meV) | Mass (mₑ) |
| --- | --- | --- |
| [−1 0 0] | 3.30 | 1.8 |
| [−1 2 0] | 1.30 | 4.7 |
| [0 0 1] | 0.30 | 20 |

#### Effective masses

The mass that counts for conduction averages over every valley and band that the carriers occupy. With one time τ between collisions, σ = ne²τ/m, so the calculated σ/τ and n give the tensor 1/m without any knowledge of τ.

For holes at 300 K, BoltzTraP2 returned these densities and conductivities, with σ/τ in 10¹⁶ S/(m s):

| Fermi level into the band (eV) | Holes per cm³ | xx | xy | xz | yy | yz | zz |
| --- | --- | --- | --- | --- | --- | --- | --- |
| −0.250 | 1.45×10¹⁶ | 0.0478 | 0.0001 | 0.0000 | 0.0002 | 0.0000 | 0.0002 |
| −0.230 | 3.14×10¹⁶ | 0.1036 | 0.0002 | 0.0001 | 0.0004 | 0.0000 | 0.0003 |
| −0.210 | 6.80×10¹⁶ | 0.2246 | 0.0004 | 0.0002 | 0.0009 | 0.0001 | 0.0008 |
| −0.190 | 1.47×10¹⁷ | 0.4867 | 0.0008 | 0.0005 | 0.0020 | 0.0002 | 0.0016 |
| −0.170 | 3.19×10¹⁷ | 1.0545 | 0.0017 | 0.0011 | 0.0043 | 0.0004 | 0.0036 |
| −0.150 | 6.91×10¹⁷ | 2.2833 | 0.0038 | 0.0024 | 0.0092 | 0.0008 | 0.0077 |
| −0.130 | 1.50×10¹⁸ | 4.9381 | 0.0082 | 0.0051 | 0.0200 | 0.0018 | 0.0166 |
| −0.110 | 3.23×10¹⁸ | 10.6510 | 0.0176 | 0.0111 | 0.0429 | 0.0039 | 0.0357 |
| −0.090 | 6.93×10¹⁸ | 22.8428 | 0.0379 | 0.0238 | 0.0915 | 0.0083 | 0.0760 |
| −0.070 | 1.47×10¹⁹ | 48.4060 | 0.0808 | 0.0502 | 0.1916 | 0.0173 | 0.1586 |
| −0.050 | 3.07×10¹⁹ | 100.0940 | 0.1690 | 0.1030 | 0.3865 | 0.0348 | 0.3175 |
| −0.030 | 6.16×10¹⁹ | 197.4600 | 0.3403 | 0.2008 | 0.7280 | 0.0647 | 0.5893 |

Between those rows, the 1.0×10¹⁷ holes per cm³ of a net doping of 10¹⁷ have this σ/τ, in the same unit:

```
    0.3305     0.0005     0.0003
    0.0005     0.0013     0.0001
    0.0003     0.0001     0.0011
```

Dividing by ne²/mₑ = 0.2818, also in that unit, gives 1/m in 1/mₑ:

```
    1.173     0.002     0.001
    0.002     0.005     0.000
    0.001     0.000     0.004
```

Its principal masses are 0.85 along [1 0 0], over 30 along [−1 2 1] and over 30 along [0 −1 2]. The conductivity mass of grains side by side is their harmonic mean, 2.54 mₑ. The Fermi level lies 0.200 eV from the edge, inside the gap, where one parabolic band of free electrons would hold 1.10×10¹⁶ per cm³. The density-of-states mass is therefore (1.00×10¹⁷/1.10×10¹⁶)^(2/3) = 4.37 mₑ.

With four different tenths of the k-points left out of the fit, though never the two at the edges, the conductivity mass is 2.546, 2.542, 2.548 and 2.544. Its largest change, 0.0086 mₑ, is taken as the error from the sampling.

For electrons at 300 K, BoltzTraP2 returned these densities and conductivities, with σ/τ in 10¹⁶ S/(m s):

| Fermi level into the band (eV) | Electrons per cm³ | xx | xy | xz | yy | yz | zz |
| --- | --- | --- | --- | --- | --- | --- | --- |
| −0.254 | 1.38×10¹⁶ | 0.0063 | 0.0005 | 0.0000 | 0.0008 | 0.0000 | 0.0000 |
| −0.234 | 2.99×10¹⁶ | 0.0138 | 0.0011 | 0.0000 | 0.0018 | 0.0000 | 0.0001 |
| −0.214 | 6.49×10¹⁶ | 0.0298 | 0.0024 | 0.0001 | 0.0040 | 0.0000 | 0.0001 |
| −0.194 | 1.41×10¹⁷ | 0.0646 | 0.0051 | 0.0001 | 0.0086 | 0.0001 | 0.0003 |
| −0.174 | 3.05×10¹⁷ | 0.1400 | 0.0111 | 0.0002 | 0.0187 | 0.0001 | 0.0006 |
| −0.154 | 6.60×10¹⁷ | 0.3031 | 0.0241 | 0.0005 | 0.0405 | 0.0003 | 0.0013 |
| −0.134 | 1.43×10¹⁸ | 0.6555 | 0.0522 | 0.0012 | 0.0875 | 0.0006 | 0.0028 |
| −0.114 | 3.09×10¹⁸ | 1.4137 | 0.1123 | 0.0025 | 0.1884 | 0.0012 | 0.0061 |
| −0.094 | 6.65×10¹⁸ | 3.0313 | 0.2402 | 0.0054 | 0.4028 | 0.0026 | 0.0132 |
| −0.074 | 1.42×10¹⁹ | 6.4201 | 0.5059 | 0.0114 | 0.8481 | 0.0055 | 0.0281 |
| −0.054 | 3.00×10¹⁹ | 13.2547 | 1.0326 | 0.0240 | 1.7305 | 0.0111 | 0.0590 |
| −0.034 | 6.15×10¹⁹ | 26.0232 | 1.9838 | 0.0485 | 3.3232 | 0.0210 | 0.1202 |

Between those rows, the 1.0×10¹⁷ electrons per cm³ of a net doping of 10¹⁷ have this σ/τ, in the same unit:

```
    0.045955     0.003660     0.000081
    0.003660     0.006138     0.000040
    0.000081     0.000040     0.000198
```

Dividing by ne²/mₑ = 0.2818, also in that unit, gives 1/m in 1/mₑ:

```
    0.16308     0.01299     0.00029
    0.01299     0.02178     0.00014
    0.00029     0.00014     0.00070
```

Its principal masses are 6.1 along [1 0 0], over 30 along [−1 2 0] and over 30 along [0 0 1]. The conductivity mass of grains side by side is their harmonic mean, 16.2 mₑ. The Fermi level lies 0.203 eV from the edge, inside the gap, where one parabolic band of free electrons would hold 9.67×10¹⁵ per cm³. The density-of-states mass is therefore (1.00×10¹⁷/9.67×10¹⁵)^(2/3) = 4.75 mₑ.

With four different tenths of the k-points left out of the fit, though never the two at the edges, the conductivity mass is 16.21, 16.16, 16.23 and 16.18. Its largest change, 0.060 mₑ, is taken as the error from the sampling. BoltzTraP2's four fits and sums, for both carriers, took 15 s on 4 CPUs (Intel Xeon @ 2.80GHz).

Hotter carriers reach further from the edge, where a band is no longer a parabola and other valleys begin:

| Carriers | T (K) | Lightest | Middle | Heaviest | Conductivity mass | Density-of-states mass |
| --- | --- | --- | --- | --- | --- | --- |
| holes | 300 | 0.853 | over 30 | over 30 | 2.54 | 4.37 |
| holes | 600 | 1.28 | over 30 | over 30 | 3.82 | 3.43 |
| holes | 900 | 1.86 | over 30 | over 30 | 5.53 | 3.16 |
| electrons | 300 | 6.09 | over 30 | over 30 | 16.2 | 4.75 |
| electrons | 600 | 12.3 | over 30 | over 30 | over 30 | 3.84 |
| electrons | 900 | 18.9 | over 30 | over 30 | over 30 | 3.36 |

#### The undoped crystal

A band holds carriers as N = 2(m kT/2πħ²)^(3/2) levels at its edge would, with m the density-of-states mass above. Heat then excites nᵢ = √(N_c N_v) exp(−E_g/2kT) of each kind. The gap is 2.194 eV, as these bands have it, with no hybrid's correction, which may make nᵢ too high, and is kept at its value for atoms at rest.

| T (K) | N_c (per cm³) | N_v (per cm³) | E_g/2kT | nᵢ (per cm³) | Fermi level above the valence top (eV) |
| --- | --- | --- | --- | --- | --- |
| 300 | 2.60×10²⁰ | 2.29×10²⁰ | 42.44 | 90.1 | 1.096 |
| 600 | 5.34×10²⁰ | 4.52×10²⁰ | 21.22 | 2.98×10¹¹ | 1.093 |
| 900 | 8.02×10²⁰ | 7.31×10²⁰ | 14.15 | 5.50×10¹⁴ | 1.094 |

### Ordering S530

#### The bands

The cell, in Å, is the one relaxed in r²SCAN+rVV10, with 58 atoms. Tensors below are in its Cartesian frame, directions in square brackets are the nearest short multiples of its vectors, within 8°, and k-points are fractions of its reciprocal vectors.

```
    6.8847     0.0053    -0.0014
    2.7436    15.7545    -0.0095
    2.1162     0.2873    18.7765
```

The density was found in r²SCAN without spin–orbit coupling, in VASP, with plane waves to 500 eV on a 4×2×2 mesh. rVV10, which serves the forces, is left out. The last run stopped on the change in energy, with the density's residual still at 0.028.

VASP printed these iterations, with the energy, its change and the residuals:

```
       N       E                     dE             d eps       ncg     rms          rms(c)
DAV:   1    -0.973846198778E+03   -0.97385E+03   -0.84170E+00 10470   0.983E+00    0.455E+00
DAV:   2    -0.973753512597E+03    0.92686E-01   -0.96985E-01 12000   0.372E+00    0.733E+00
DAV:   3    -0.973779181765E+03   -0.25669E-01   -0.91758E-02 12525   0.103E+00    0.842E+00
DAV:   4    -0.973737764500E+03    0.41417E-01   -0.75778E-02 12210   0.108E+00    0.507E+00
DAV:   5    -0.973746939804E+03   -0.91753E-02   -0.10328E-01 11400   0.613E-01    0.234E+00
DAV:   6    -0.973737950184E+03    0.89896E-02   -0.10120E-02 11445   0.366E-01    0.172E+00
DAV:   7    -0.973735416465E+03    0.25337E-02   -0.12375E-02 10455   0.204E-01    0.110E+00
DAV:   8    -0.973735293646E+03    0.12282E-03   -0.16184E-03 10860   0.116E-01    0.834E-01
DAV:   9    -0.973735121321E+03    0.17233E-03   -0.20773E-04  5325   0.664E-02    0.564E-01
DAV:  10    -0.973734933573E+03    0.18775E-03   -0.13060E-03  8940   0.927E-02    0.305E-01
DAV:  11    -0.973734951223E+03   -0.17651E-04   -0.14658E-04  4605   0.712E-02    0.279E-01
DAV:  12    -0.973734961705E+03   -0.10481E-04   -0.61354E-05  4320   0.648E-02
   1 F= -.97373496E+03 E0= -.97373496E+03  d E =-.359653E-30
```

Transport needs the bands' slopes within a few kT of each edge, which a uniform mesh smooths over where a valley is narrow. So the levels were found on a 6×4×4 mesh. No band bends sharply enough near an edge to need a finer spacing there. The mesh has 52 distinct k-points. 41 valence and 16 conduction bands come within 1.2 eV of the edges, and BoltzTraP2 fitted each by a Fourier series that reaches 139 Å in real space. The density, the levels and the fit took 7420 s on 60 CPUs (Intel Xeon).

These are the levels in eV that VASP returned at those k-points, beginning with the nearest to either edge. V1 is the highest valence level and C1 the lowest conduction level.

| k | V3 | V2 | V1 | C1 | C2 | C3 |
| --- | --- | --- | --- | --- | --- | --- |
| (0, 0, 0) | −0.5335 | −0.5218 | −0.4286 | 1.7954 | 1.9510 | 2.0698 |
| (0, 0, 0.25) | −0.5310 | −0.5204 | −0.4338 | 1.7960 | 1.9517 | 2.0665 |
| (0, 0, 0.5) | −0.5289 | −0.5179 | −0.4398 | 1.7967 | 1.9525 | 2.0633 |
| (0, 0.25, −0.25) | −0.5335 | −0.5167 | −0.4363 | 1.8021 | 1.9510 | 2.0656 |
| (0, 0.25, 0) | −0.5359 | −0.5196 | −0.4354 | 1.8026 | 1.9502 | 2.0673 |
| (0.167, 0, 0) | −0.5737 | −0.4795 | −0.3719 | 1.8228 | 1.9804 | 2.0706 |
| (0, 0.25, 0.5) | −0.5356 | −0.5158 | −0.4410 | 1.8027 | 1.9506 | 2.0651 |
| (0, 0.25, 0.25) | −0.5396 | −0.5186 | −0.4399 | 1.8031 | 1.9498 | 2.0668 |
| (0.167, 0, −0.25) | −0.5718 | −0.4802 | −0.3731 | 1.8229 | 1.9803 | 2.0721 |
| (0.167, 0.25, −0.25) | −0.5716 | −0.4812 | −0.3732 | 1.8317 | 1.9782 | 2.0738 |
| (0.167, 0.25, 0) | −0.5768 | −0.4776 | −0.3733 | 1.8320 | 1.9777 | 2.0734 |
| (0.167, 0, 0.25) | −0.5739 | −0.4752 | −0.3762 | 1.8232 | 1.9804 | 2.0693 |
| (0.167, −0.25, 0) | −0.5734 | −0.4769 | −0.3768 | 1.8194 | 1.9767 | 2.0737 |
| (0.167, 0, 0.5) | −0.5723 | −0.4757 | −0.3775 | 1.8233 | 1.9803 | 2.0708 |
| (0.167, 0.25, 0.5) | −0.5710 | −0.4779 | −0.3775 | 1.8315 | 1.9793 | 2.0708 |
| (0.167, 0.25, 0.25) | −0.5757 | −0.4746 | −0.3777 | 1.8318 | 1.9788 | 2.0705 |
| (0.167, 0.5, −0.25) | −0.5709 | −0.4779 | −0.3778 | 1.8290 | 1.9757 | 2.0746 |
| (0.167, −0.25, −0.25) | −0.5710 | −0.4769 | −0.3779 | 1.8201 | 1.9776 | 2.0728 |
| (0.167, 0.5, 0) | −0.5765 | −0.4751 | −0.3783 | 1.8285 | 1.9743 | 2.0769 |
| (0, 0.5, 0.5) | −0.5448 | −0.5137 | −0.4418 | 1.8094 | 1.9488 | 2.0663 |
| (0.167, −0.25, 0.25) | −0.5744 | −0.4747 | −0.3788 | 1.8197 | 1.9760 | 2.0738 |
| (0, 0.5, 0.25) | −0.5413 | −0.5151 | −0.4424 | 1.8099 | 1.9492 | 2.0654 |
| (0, 0.5, 0) | −0.5376 | −0.5175 | −0.4430 | 1.8103 | 1.9495 | 2.0644 |
| (0.167, 0.5, 0.5) | −0.5703 | −0.4768 | −0.3798 | 1.8285 | 1.9760 | 2.0730 |
| (0.167, −0.25, 0.5) | −0.5718 | −0.4745 | −0.3799 | 1.8203 | 1.9770 | 2.0729 |
| (0.167, 0.5, 0.25) | −0.5756 | −0.4741 | −0.3803 | 1.8281 | 1.9746 | 2.0752 |
| (0.333, −0.25, 0) | −0.6240 | −0.5349 | −0.4331 | 1.8506 | 2.0079 | 2.0703 |
| (0.5, 0.5, 0) | −0.6371 | −0.5994 | −0.5492 | 1.8506 | 2.0025 | 2.0943 |
| (0.333, 0.5, 0) | −0.6235 | −0.5336 | −0.4319 | 1.8510 | 2.0164 | 2.0678 |
| (0.333, −0.25, −0.25) | −0.6202 | −0.5367 | −0.4340 | 1.8511 | 2.0095 | 2.0691 |
| (0.333, −0.25, 0.25) | −0.6257 | −0.5336 | −0.4348 | 1.8513 | 2.0076 | 2.0689 |
| (0.333, 0.5, 0.25) | −0.6239 | −0.5315 | −0.4340 | 1.8514 | 2.0160 | 2.0669 |
| (0.333, −0.25, 0.5) | −0.6220 | −0.5354 | −0.4358 | 1.8519 | 2.0092 | 2.0676 |
| (0.333, 0.5, −0.25) | −0.6177 | −0.5367 | −0.4326 | 1.8524 | 2.0160 | 2.0677 |
| (0.5, 0.5, 0.25) | −0.6353 | −0.6016 | −0.5520 | 1.8524 | 2.0004 | 2.0943 |
| (0.333, 0.5, 0.5) | −0.6186 | −0.5344 | −0.4347 | 1.8527 | 2.0155 | 2.0668 |
| (0.5, 0.5, 0.5) | −0.6322 | −0.6043 | −0.5548 | 1.8543 | 1.9981 | 2.0942 |
| (0.5, 0.25, 0) | −0.6397 | −0.6035 | −0.5471 | 1.8579 | 1.9956 | 2.0950 |
| (0.5, 0.25, 0.25) | −0.6358 | −0.6083 | −0.5496 | 1.8586 | 1.9953 | 2.0950 |
| (0.333, 0.25, 0.25) | −0.6235 | −0.5332 | −0.4310 | 1.8595 | 2.0168 | 2.0669 |
| (0.333, 0, 0) | −0.6234 | −0.5355 | −0.4300 | 1.8596 | 2.0079 | 2.0693 |
| (0.333, 0, 0.25) | −0.6243 | −0.5355 | −0.4319 | 1.8596 | 2.0080 | 2.0696 |
| (0.333, 0.25, 0) | −0.6233 | −0.5341 | −0.4289 | 1.8600 | 2.0169 | 2.0659 |
| (0.333, 0, 0.5) | −0.6213 | −0.5372 | −0.4330 | 1.8599 | 2.0101 | 2.0676 |
| (0.333, 0, −0.25) | −0.6204 | −0.5374 | −0.4312 | 1.8600 | 2.0100 | 2.0673 |
| (0.5, 0.25, −0.25) | −0.6378 | −0.6041 | −0.5504 | 1.8600 | 1.9934 | 2.0941 |
| (0.333, 0.25, −0.25) | −0.6180 | −0.5374 | −0.4298 | 1.8612 | 2.0168 | 2.0655 |
| (0.333, 0.25, 0.5) | −0.6185 | −0.5363 | −0.4320 | 1.8607 | 2.0167 | 2.0665 |
| (0.5, 0.25, 0.5) | −0.6331 | −0.6095 | −0.5529 | 1.8608 | 1.9931 | 2.0942 |
| (0.5, 0, 0) | −0.6418 | −0.6081 | −0.5455 | 1.8659 | 1.9887 | 2.0957 |
| (0.5, 0, 0.25) | −0.6381 | −0.6111 | −0.5485 | 1.8668 | 1.9884 | 2.0947 |
| (0.5, 0, 0.5) | −0.6335 | −0.6150 | −0.5515 | 1.8678 | 1.9881 | 2.0937 |

BoltzTraP2 returned −0.3647 eV for the valence band's top and 1.7954 eV for the conduction band's bottom. Their difference is a gap of 2.160 eV, against 2.170 eV in the run that relaxed the cell, which had rVV10 and other settings. The gap is left as it is, with no hybrid's correction.

A series can swing between its points, so 40 further k-points beside the edges were calculated and kept out of the fit:

| k | V1 calculated | V1 fitted | C1 calculated | C1 fitted |
| --- | --- | --- | --- | --- |
| (0.005, −0.018, −0.011) | −0.4285 | −0.4286 | 1.7955 | 1.7955 |
| (−0.026, −0.013, 0.028) | −0.4233 | −0.4263 | 1.7964 | 1.7964 |
| (−0.016, 0.048, −0.071) | −0.4275 | −0.4284 | 1.7958 | 1.7959 |
| (−0.068, 0.088, 0.057) | −0.4047 | −0.4156 | 1.8001 | 1.8007 |
| (0.005, −0.018, 0.239) | −0.4334 | −0.4332 | 1.7960 | 1.7960 |
| (−0.026, −0.013, 0.278) | −0.4280 | −0.4320 | 1.7970 | 1.7971 |
| (−0.016, 0.048, 0.179) | −0.4294 | −0.4313 | 1.7963 | 1.7963 |
| (−0.068, 0.088, 0.307) | −0.4094 | −0.4207 | 1.8009 | 1.8013 |
| (0.005, −0.018, 0.489) | −0.4396 | −0.4397 | 1.7967 | 1.7967 |
| (−0.026, −0.013, −0.472) | −0.4343 | −0.4370 | 1.7976 | 1.7976 |
| (−0.016, 0.048, 0.429) | −0.4369 | −0.4383 | 1.7970 | 1.7971 |
| (−0.068, 0.088, −0.443) | −0.4138 | −0.4229 | 1.8011 | 1.8014 |
| (0.005, 0.232, −0.011) | −0.4342 | −0.4344 | 1.8020 | 1.8020 |
| (−0.026, 0.237, 0.028) | −0.4298 | −0.4331 | 1.8014 | 1.8018 |
| (−0.016, 0.298, −0.071) | −0.4351 | −0.4363 | 1.8040 | 1.8042 |
| (−0.068, 0.338, 0.057) | −0.4130 | −0.4238 | 1.8078 | 1.8082 |
| (0.005, 0.232, 0.489) | −0.4405 | −0.4408 | 1.8023 | 1.8022 |
| (−0.026, 0.237, −0.472) | −0.4359 | −0.4380 | 1.8016 | 1.8018 |
| (−0.016, 0.298, 0.429) | −0.4400 | −0.4408 | 1.8044 | 1.8045 |
| (−0.068, 0.338, −0.443) | −0.4153 | −0.4252 | 1.8074 | 1.8079 |
| (0.171, −0.018, −0.011) | −0.3717 | −0.3707 | 1.8234 | 1.8234 |
| (0.14, −0.013, 0.028) | −0.3762 | −0.3817 | 1.8155 | 1.8158 |
| (0.15, 0.048, −0.071) | −0.3730 | −0.3766 | 1.8203 | 1.8205 |
| (0.099, 0.088, 0.057) | −0.3905 | −0.4013 | 1.8094 | 1.8097 |
| (0.171, −0.018, 0.239) | −0.3757 | −0.3747 | 1.8239 | 1.8238 |
| (0.14, −0.013, 0.278) | −0.3813 | −0.3863 | 1.8161 | 1.8162 |
| (0.15, 0.048, 0.179) | −0.3770 | −0.3802 | 1.8207 | 1.8208 |
| (0.099, 0.088, 0.307) | −0.3969 | −0.4069 | 1.8100 | 1.8101 |
| (0.171, −0.018, −0.261) | −0.3732 | −0.3722 | 1.8235 | 1.8236 |
| (0.14, −0.013, −0.222) | −0.3769 | −0.3826 | 1.8156 | 1.8159 |
| (0.15, 0.048, −0.321) | −0.3761 | −0.3797 | 1.8204 | 1.8206 |
| (0.099, 0.088, −0.193) | −0.3895 | −0.4015 | 1.8092 | 1.8096 |
| (0.171, 0.232, −0.011) | −0.3724 | −0.3714 | 1.8328 | 1.8328 |
| (0.14, 0.237, 0.028) | −0.3780 | −0.3835 | 1.8254 | 1.8254 |
| (0.15, 0.298, −0.071) | −0.3760 | −0.3795 | 1.8290 | 1.8288 |
| (0.099, 0.338, 0.057) | −0.3963 | −0.4075 | 1.8187 | 1.8179 |
| (0.171, 0.232, −0.261) | −0.3727 | −0.3717 | 1.8325 | 1.8325 |
| (0.14, 0.237, −0.222) | −0.3771 | −0.3828 | 1.8250 | 1.8250 |
| (0.15, 0.298, −0.321) | −0.3773 | −0.3810 | 1.8286 | 1.8284 |
| (0.099, 0.338, −0.193) | −0.3941 | −0.4059 | 1.8184 | 1.8177 |

Over all the bands, weighted by how near each level is to its edge, the root mean square miss is 4.5 meV. The series overshoots the calculated edges by 7 meV at most.

#### Valleys and band edges

A valley is a minimum of a band's distance from the gap. Minima with a barrier of under 15 meV between them count as one valley, which is placed at a point of symmetry if it holds one, and its depth is that of its lowest point. These lie within 0.3 eV of their edge. Copies are those that symmetry makes, less any that are joined in that way, and more copies or bands hold more carriers at the same energy.

| Carriers | k | Depth (eV) | Copies | Bands |
| --- | --- | --- | --- | --- |
| holes | (0.2, 0.125, −0.125) | 0.000 | 2 | 1 |
| holes | (0.183, 0.5, 0.208) | 0.108 | 2 | 1 |
| holes | (0, 0, 0.5) | 0.164 | 1 | 1 |
| holes | (0, 0.5, 0.5) | 0.199 | 1 | 1 |
| holes | (0, 0, 0.5) | 0.213 | 1 | 1 |
| holes | (0.5, 0.5, 0.5) | 0.287 | 1 | 1 |
| holes | (0, 0, 0) | 0.296 | 1 | 1 |
| electrons | (0, 0, 0) | 0.000 | 1 | 1 |
| electrons | (0, 0.5, 0.5) | 0.153 | 1 | 1 |
| electrons | (0.5, 0, 0.5) | 0.193 | 1 | 1 |
| electrons | (0, 0, 0.5) | 0.268 | 1 | 1 |

The highest valence band is 0.18 eV wide among the calculated points, and the lowest conduction band 0.07 eV.

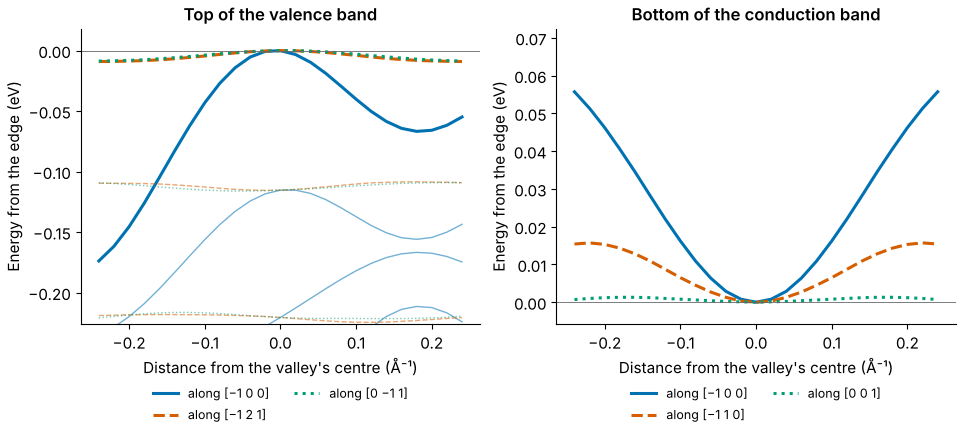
The interpolated bands of state S530 of KEr3Te3Br18Cl4 (S542) near each edge, in r²SCAN, along the three principal axes of that side's conductivity. Thick lines are the band at the edge, and thin ones any of the next three that come into view. The two panels have their own scales.

The band at the holes' edge, in eV from that edge, through k = (0.2, 0.125, −0.125):

| Distance (Å⁻¹) | Along [−1 0 0] | Along [−1 2 1] | Along [0 −1 1] |
| --- | --- | --- | --- |
| −0.24 | −0.1739 | −0.0091 | −0.0087 |
| −0.22 | −0.1618 | −0.0090 | −0.0085 |
| −0.20 | −0.1456 | −0.0087 | −0.0081 |
| −0.18 | −0.1262 | −0.0083 | −0.0076 |
| −0.16 | −0.1049 | −0.0077 | −0.0068 |
| −0.14 | −0.0832 | −0.0068 | −0.0059 |
| −0.12 | −0.0623 | −0.0057 | −0.0049 |
| −0.10 | −0.0432 | −0.0045 | −0.0038 |
| −0.08 | −0.0270 | −0.0032 | −0.0027 |
| −0.06 | −0.0143 | −0.0020 | −0.0017 |
| −0.04 | −0.0054 | −0.0010 | −0.0009 |
| −0.02 | −0.0007 | −0.0004 | −0.0004 |
| 0.00 | −0.0001 | −0.0001 | −0.0001 |
| 0.02 | −0.0033 | −0.0002 | −0.0001 |
| 0.04 | −0.0098 | −0.0008 | −0.0005 |
| 0.06 | −0.0189 | −0.0016 | −0.0011 |
| 0.08 | −0.0294 | −0.0028 | −0.0020 |
| 0.10 | −0.0402 | −0.0040 | −0.0030 |
| 0.12 | −0.0503 | −0.0053 | −0.0041 |
| 0.14 | −0.0586 | −0.0065 | −0.0052 |
| 0.16 | −0.0643 | −0.0074 | −0.0062 |
| 0.18 | −0.0668 | −0.0081 | −0.0071 |
| 0.20 | −0.0659 | −0.0086 | −0.0078 |
| 0.22 | −0.0618 | −0.0089 | −0.0083 |
| 0.24 | −0.0549 | −0.0091 | −0.0087 |

Its rise is its mean move away from the gap at ±0.04 Å⁻¹, and a parabola has m/mₑ = 3.81 eV Å² × k² over that rise. These masses are the fitted series' at this one point, and the next section's average over all the warm carriers. A rise that is smaller than the fit's miss of 4.5 meV gives only a rough one.

| Along | Rise (meV) | Mass (mₑ) |
| --- | --- | --- |
| [−1 0 0] | 7.50 | 0.81 |
| [−1 2 1] | 0.80 | 7.6 |
| [0 −1 1] | 0.60 | 10 |

The band at the electrons' edge, in eV from that edge, through k = (0, 0, 0):

| Distance (Å⁻¹) | Along [−1 0 0] | Along [−1 1 0] | Along [0 0 1] |
| --- | --- | --- | --- |
| −0.24 | 0.0557 | 0.0154 | 0.0007 |
| −0.22 | 0.0513 | 0.0157 | 0.0010 |
| −0.20 | 0.0462 | 0.0153 | 0.0012 |
| −0.18 | 0.0405 | 0.0143 | 0.0013 |
| −0.16 | 0.0345 | 0.0128 | 0.0013 |
| −0.14 | 0.0282 | 0.0109 | 0.0012 |
| −0.12 | 0.0220 | 0.0087 | 0.0010 |
| −0.10 | 0.0162 | 0.0065 | 0.0008 |
| −0.08 | 0.0109 | 0.0045 | 0.0006 |
| −0.06 | 0.0064 | 0.0027 | 0.0004 |
| −0.04 | 0.0029 | 0.0013 | 0.0002 |
| −0.02 | 0.0008 | 0.0003 | 0.0001 |
| 0.00 | 0.0000 | 0.0000 | 0.0000 |
| 0.02 | 0.0008 | 0.0003 | 0.0001 |
| 0.04 | 0.0029 | 0.0013 | 0.0002 |
| 0.06 | 0.0064 | 0.0027 | 0.0004 |
| 0.08 | 0.0109 | 0.0045 | 0.0006 |
| 0.10 | 0.0162 | 0.0065 | 0.0008 |
| 0.12 | 0.0220 | 0.0087 | 0.0010 |
| 0.14 | 0.0282 | 0.0109 | 0.0012 |
| 0.16 | 0.0345 | 0.0128 | 0.0013 |
| 0.18 | 0.0405 | 0.0143 | 0.0013 |
| 0.20 | 0.0462 | 0.0153 | 0.0012 |
| 0.22 | 0.0513 | 0.0157 | 0.0010 |
| 0.24 | 0.0557 | 0.0154 | 0.0007 |

Its rises and masses are found in the same way. A rise that is smaller than the fit's miss gives only a rough mass.

| Along | Rise (meV) | Mass (mₑ) |
| --- | --- | --- |
| [−1 0 0] | 2.90 | 2.1 |
| [−1 1 0] | 1.30 | 4.7 |
| [0 0 1] | 0.20 | flat |

#### Effective masses

The mass that counts for conduction averages over every valley and band that the carriers occupy. With one time τ between collisions, σ = ne²τ/m, so the calculated σ/τ and n give the tensor 1/m without any knowledge of τ.

For holes at 300 K, BoltzTraP2 returned these densities and conductivities, with σ/τ in 10¹⁶ S/(m s):

| Fermi level into the band (eV) | Holes per cm³ | xx | xy | xz | yy | yz | zz |
| --- | --- | --- | --- | --- | --- | --- | --- |
| −0.260 | 1.08×10¹⁶ | 0.0281 | 0.0000 | 0.0000 | 0.0002 | 0.0000 | 0.0001 |
| −0.240 | 2.34×10¹⁶ | 0.0609 | 0.0000 | 0.0000 | 0.0003 | 0.0000 | 0.0003 |
| −0.220 | 5.07×10¹⁶ | 0.1320 | 0.0001 | 0.0001 | 0.0007 | 0.0001 | 0.0007 |
| −0.200 | 1.10×10¹⁷ | 0.2860 | 0.0001 | 0.0002 | 0.0016 | 0.0002 | 0.0015 |
| −0.180 | 2.38×10¹⁷ | 0.6198 | 0.0003 | 0.0004 | 0.0034 | 0.0005 | 0.0031 |
| −0.160 | 5.16×10¹⁷ | 1.3426 | 0.0006 | 0.0009 | 0.0073 | 0.0010 | 0.0068 |
| −0.140 | 1.12×10¹⁸ | 2.9056 | 0.0012 | 0.0018 | 0.0158 | 0.0021 | 0.0147 |
| −0.120 | 2.41×10¹⁸ | 6.2765 | 0.0026 | 0.0040 | 0.0340 | 0.0046 | 0.0318 |
| −0.100 | 5.20×10¹⁸ | 13.5037 | 0.0056 | 0.0085 | 0.0728 | 0.0098 | 0.0681 |
| −0.080 | 1.11×10¹⁹ | 28.8062 | 0.0122 | 0.0181 | 0.1541 | 0.0208 | 0.1438 |
| −0.060 | 2.35×10¹⁹ | 60.3687 | 0.0265 | 0.0374 | 0.3178 | 0.0431 | 0.2958 |
| −0.040 | 4.81×10¹⁹ | 122.1190 | 0.0571 | 0.0741 | 0.6229 | 0.0853 | 0.5765 |
| −0.020 | 9.36×10¹⁹ | 231.5160 | 0.1194 | 0.1355 | 1.1176 | 0.1563 | 1.0240 |

Between those rows, the 1.0×10¹⁷ holes per cm³ of a net doping of 10¹⁷ have this σ/τ, in the same unit:

```
    0.260237     0.000107     0.000165
    0.000107     0.001413     0.000190
    0.000165     0.000190     0.001322
```

Dividing by ne²/mₑ = 0.2818, also in that unit, gives 1/m in 1/mₑ:

```
    0.92350     0.00038     0.00059
    0.00038     0.00501     0.00067
    0.00059     0.00067     0.00469
```

Its principal masses are 1.1 along [1 0 0], over 30 along [−1 2 1] and over 30 along [0 −1 1]. The conductivity mass of grains side by side is their harmonic mean, 3.21 mₑ. The Fermi level lies 0.202 eV from the edge, inside the gap, where one parabolic band of free electrons would hold 9.97×10¹⁵ per cm³. The density-of-states mass is therefore (1.00×10¹⁷/9.97×10¹⁵)^(2/3) = 4.65 mₑ.

With four different tenths of the k-points left out of the fit, though never the two at the edges, the conductivity mass is 3.223, 3.216, 3.225 and 3.222. Its largest change, 0.0099 mₑ, is taken as the error from the sampling.

For electrons at 300 K, BoltzTraP2 returned these densities and conductivities, with σ/τ in 10¹⁶ S/(m s):

| Fermi level into the band (eV) | Electrons per cm³ | xx | xy | xz | yy | yz | zz |
| --- | --- | --- | --- | --- | --- | --- | --- |
| −0.260 | 1.17×10¹⁶ | 0.0047 | 0.0005 | 0.0000 | 0.0009 | 0.0000 | 0.0000 |
| −0.240 | 2.54×10¹⁶ | 0.0102 | 0.0012 | 0.0000 | 0.0018 | 0.0000 | 0.0000 |
| −0.220 | 5.50×10¹⁶ | 0.0220 | 0.0025 | 0.0000 | 0.0040 | 0.0000 | 0.0000 |
| −0.200 | 1.19×10¹⁷ | 0.0477 | 0.0055 | 0.0000 | 0.0087 | 0.0000 | 0.0001 |
| −0.180 | 2.58×10¹⁷ | 0.1034 | 0.0119 | 0.0000 | 0.0188 | 0.0001 | 0.0002 |
| −0.160 | 5.59×10¹⁷ | 0.2239 | 0.0257 | 0.0001 | 0.0407 | 0.0001 | 0.0004 |
| −0.140 | 1.21×10¹⁸ | 0.4844 | 0.0557 | 0.0002 | 0.0881 | 0.0003 | 0.0009 |
| −0.120 | 2.62×10¹⁸ | 1.0455 | 0.1200 | 0.0004 | 0.1900 | 0.0007 | 0.0020 |
| −0.100 | 5.65×10¹⁸ | 2.2459 | 0.2574 | 0.0010 | 0.4074 | 0.0015 | 0.0043 |
| −0.080 | 1.21×10¹⁹ | 4.7749 | 0.5451 | 0.0021 | 0.8631 | 0.0031 | 0.0092 |
| −0.060 | 2.56×10¹⁹ | 9.9355 | 1.1257 | 0.0043 | 1.7834 | 0.0065 | 0.0192 |
| −0.040 | 5.28×10¹⁹ | 19.7994 | 2.2109 | 0.0089 | 3.5076 | 0.0127 | 0.0392 |

Between those rows, the 1.0×10¹⁷ electrons per cm³ of a net doping of 10¹⁷ have this σ/τ, in the same unit:

```
    0.040046     0.004604     0.000017
    0.004604     0.007286     0.000027
    0.000017     0.000027     0.000076
```

Dividing by ne²/mₑ = 0.2818, also in that unit, gives 1/m in 1/mₑ:

```
    0.14211     0.01634     0.00006
    0.01634     0.02586     0.00009
    0.00006     0.00009     0.00027
```

Its principal masses are 6.9 along [1 0 0], over 30 along [−1 1 0] and over 30 along [0 0 1]. The conductivity mass of grains side by side is their harmonic mean, 17.8 mₑ. The Fermi level lies 0.205 eV from the edge, inside the gap, where one parabolic band of free electrons would hold 9.17×10¹⁵ per cm³. The density-of-states mass is therefore (1.00×10¹⁷/9.17×10¹⁵)^(2/3) = 4.92 mₑ.

With four different tenths of the k-points left out of the fit, though never the two at the edges, the conductivity mass is 17.91, 17.84, 17.90 and 17.83. Its largest change, 0.074 mₑ, is taken as the error from the sampling. BoltzTraP2's four fits and sums, for both carriers, took 18 s on 4 CPUs (Intel Xeon @ 2.80GHz).

Hotter carriers reach further from the edge, where a band is no longer a parabola and other valleys begin:

| Carriers | T (K) | Lightest | Middle | Heaviest | Conductivity mass | Density-of-states mass |
| --- | --- | --- | --- | --- | --- | --- |
| holes | 300 | 1.08 | over 30 | over 30 | 3.21 | 4.65 |
| holes | 600 | 1.63 | over 30 | over 30 | 4.85 | 3.58 |
| holes | 900 | 2.39 | over 30 | over 30 | 7.09 | 3.28 |
| electrons | 300 | 6.93 | over 30 | over 30 | 17.8 | 4.92 |
| electrons | 600 | 13.6 | over 30 | over 30 | over 30 | 3.70 |
| electrons | 900 | 20.4 | over 30 | over 30 | over 30 | 3.11 |

#### The undoped crystal

A band holds carriers as N = 2(m kT/2πħ²)^(3/2) levels at its edge would, with m the density-of-states mass above. Heat then excites nᵢ = √(N_c N_v) exp(−E_g/2kT) of each kind. The gap is 2.160 eV, as these bands have it, with no hybrid's correction, which may make nᵢ too high, and is kept at its value for atoms at rest.

| T (K) | N_c (per cm³) | N_v (per cm³) | E_g/2kT | nᵢ (per cm³) | Fermi level above the valence top (eV) |
| --- | --- | --- | --- | --- | --- |
| 300 | 2.74×10²⁰ | 2.52×10²⁰ | 41.78 | 188 | 1.079 |
| 600 | 5.06×10²⁰ | 4.81×10²⁰ | 20.89 | 4.18×10¹¹ | 1.079 |
| 900 | 7.17×10²⁰ | 7.73×10²⁰ | 13.93 | 6.67×10¹⁴ | 1.083 |

#### Limits

A mass's error bar is its largest change when a tenth of the k-points is left out of the fit. That covers the sampling alone, and not the functional or the model. Along [−1 2 1] and [0 −1 2] the holes' mass is over 3, so their motion that way would be by hopping, and band transport's values along it aren't to be believed. Spin–orbit coupling is left out of S542 and S530, though heavy elements make up much of a band edge in the run that relaxed the cell, so that side's mass is uncertain. The 4f electrons are held in the core, so their levels and moments, which may trap or scatter carriers, are left out. No Boltzmann mobility of S542 is given for holes. It would need the static permittivity and the elastic constants of this cell from DFT. No Boltzmann mobility of S542 is given for electrons. The electrons' conductivity mass is over 3 electron masses, so they would go only about an atomic spacing between collisions, and band transport doesn't describe them. Whether the crystal can be doped is a question for its defects.

## Thermoelectric transport

The bands are VASP's, in r²SCAN, with a Hubbard U where the polymorph has one.

### Thermoelectric transport in KEr3Te3Br18Cl4 (S542)

State S542 stands for the polymorph. Values are also given for S530, which has no share of its own. The bands, and any rates of scattering, are those of the calculation of the carriers.

### Ordering S542

#### From the bands alone

The Seebeck coefficient S is the mean entropy that a carrier takes with it, over its charge. It depends on how the time between collisions changes with energy, and not on its size, so with few carriers, all of one kind, the bands nearly settle it. Rigid bands are filled to each doping. Two simple models show how much it hangs on the scattering: one time for all carriers, and a rate in proportion to the density of states, as sound waves give. σ/τ is the conductivity for each second of that one time. A mean S is tr(σS)/tr σ, in which each direction counts by its conductivity, so off-diagonal terms can put it outside the three entries shown. The second model's rate can turn the sign of S, which is that model's doing and no prediction. Where heat excites about as many carriers as the doping gives, electrons and holes cancel in S, which then hangs on the gap and on the ratio of their times.

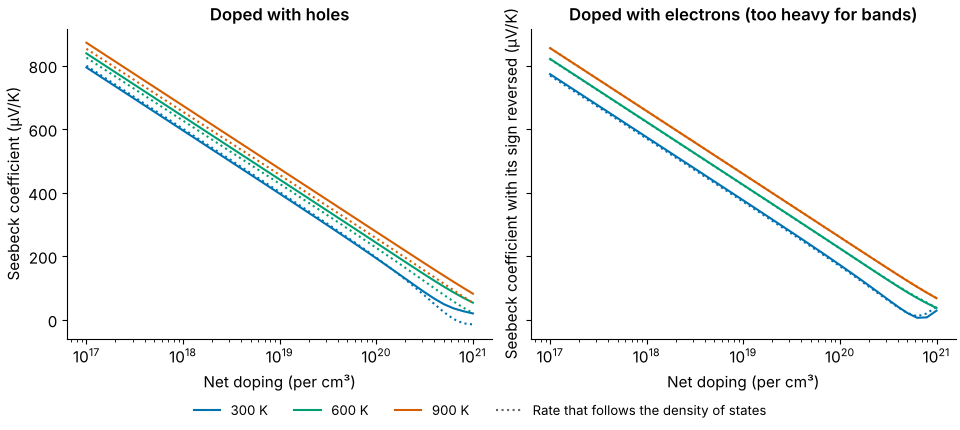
The Seebeck coefficient of state S542 of KEr3Te3Br18Cl4 from its bands alone, for grains side by side. Solid lines give every carrier the same time between collisions, and dotted ones a rate of scattering in proportion to the density of states. Where the carriers are too heavy for bands, the values are only formal.

With holes, BoltzTraP2's sums give the following, with S in μV/K:

| T (K) | Net doping per cm³ | Fermi level into the band (eV) | S xx | S yy | S zz | Mean S | Mean S in the second model | σ/τ (S/(m s)) |
| --- | --- | --- | --- | --- | --- | --- | --- | --- |
| 300 | 10¹⁷ | −0.200 | +795 | +754 | +741 | +794 | +800 | 1.11×10¹⁵ |
| 300 | 3×10¹⁷ | −0.172 | +700 | +660 | +647 | +700 | +705 | 3.33×10¹⁵ |
| 300 | 10¹⁸ | −0.140 | +596 | +556 | +543 | +596 | +601 | 1.11×10¹⁶ |
| 300 | 3×10¹⁸ | −0.112 | +501 | +461 | +448 | +501 | +506 | 3.32×10¹⁶ |
| 300 | 10¹⁹ | −0.080 | +397 | +358 | +345 | +397 | +402 | 1.10×10¹⁷ |
| 300 | 3×10¹⁹ | −0.051 | +301 | +263 | +250 | +301 | +306 | 3.28×10¹⁷ |
| 300 | 10²⁰ | −0.015 | +194 | +161 | +147 | +194 | +196 | 1.05×10¹⁸ |
| 300 | 3×10²⁰ | +0.029 | +92 | +79 | +69 | +91 | +82 | 2.72×10¹⁸ |
| 300 | 10²¹ | +0.115 | +20 | +36 | +40 | +20 | −15 | 4.63×10¹⁸ |
| 600 | 10¹⁷ | −0.435 | +838 | +845 | +845 | +838 | +825 | 7.38×10¹⁴ |
| 600 | 3×10¹⁷ | −0.378 | +744 | +751 | +752 | +744 | +731 | 2.21×10¹⁵ |
| 600 | 10¹⁸ | −0.316 | +640 | +648 | +649 | +640 | +627 | 7.38×10¹⁵ |
| 600 | 3×10¹⁸ | −0.259 | +545 | +553 | +555 | +545 | +532 | 2.21×10¹⁶ |
| 600 | 10¹⁹ | −0.196 | +441 | +450 | +451 | +442 | +428 | 7.34×10¹⁶ |
| 600 | 3×10¹⁹ | −0.138 | +347 | +356 | +359 | +347 | +333 | 2.18×10¹⁷ |
| 600 | 10²⁰ | −0.072 | +242 | +257 | +261 | +242 | +226 | 6.96×10¹⁷ |
| 600 | 3×10²⁰ | −0.003 | +147 | +178 | +188 | +147 | +126 | 1.84×10¹⁸ |
| 600 | 10²¹ | +0.100 | +53 | +143 | +169 | +54 | +21 | 3.95×10¹⁸ |
| 900 | 10¹⁷ | −0.690 | +871 | +955 | +974 | +872 | +853 | 5.09×10¹⁴ |
| 900 | 3×10¹⁷ | −0.605 | +777 | +861 | +880 | +777 | +758 | 1.53×10¹⁵ |
| 900 | 10¹⁸ | −0.511 | +673 | +758 | +777 | +674 | +655 | 5.09×10¹⁵ |
| 900 | 3×10¹⁸ | −0.426 | +578 | +663 | +683 | +579 | +560 | 1.52×10¹⁶ |
| 900 | 10¹⁹ | −0.332 | +475 | +560 | +580 | +475 | +456 | 5.07×10¹⁶ |
| 900 | 3×10¹⁹ | −0.246 | +380 | +467 | +487 | +381 | +361 | 1.51×10¹⁷ |
| 900 | 10²⁰ | −0.149 | +276 | +369 | +390 | +277 | +256 | 4.85×10¹⁷ |
| 900 | 3×10²⁰ | −0.055 | +181 | +289 | +312 | +182 | +159 | 1.32×10¹⁸ |
| 900 | 10²¹ | +0.071 | +80 | +232 | +254 | +82 | +53 | 3.15×10¹⁸ |

With four different tenths of the k-points left out of the fit, the mean S at 300 K and 10¹⁹ holes per cm³ is +397.0, +396.8, +396.9 and +396.9.

With electrons, which are too heavy for band transport, so that these are formal values, BoltzTraP2's sums give the following, with S in μV/K:

| T (K) | Net doping per cm³ | Fermi level into the band (eV) | S xx | S yy | S zz | Mean S | Mean S in the second model | σ/τ (S/(m s)) |
| --- | --- | --- | --- | --- | --- | --- | --- | --- |
| 300 | 10¹⁷ | −0.203 | −776 | −756 | −836 | −773 | −769 | 1.74×10¹⁴ |
| 300 | 3×10¹⁷ | −0.175 | −682 | −662 | −742 | −679 | −674 | 5.23×10¹⁴ |
| 300 | 10¹⁸ | −0.144 | −578 | −558 | −638 | −575 | −570 | 1.74×10¹⁵ |
| 300 | 3×10¹⁸ | −0.115 | −483 | −463 | −543 | −480 | −475 | 5.21×10¹⁵ |
| 300 | 10¹⁹ | −0.084 | −379 | −359 | −440 | −376 | −371 | 1.72×10¹⁶ |
| 300 | 3×10¹⁹ | −0.054 | −283 | −264 | −345 | −280 | −276 | 5.02×10¹⁶ |
| 300 | 10²⁰ | −0.020 | −175 | −159 | −241 | −172 | −169 | 1.51×10¹⁷ |
| 300 | 3×10²⁰ | +0.018 | −70 | −60 | −134 | −68 | −65 | 3.26×10¹⁷ |
| 300 | 10²¹ | +0.096 | −37 | +40 | +12 | −29 | −41 | 3.74×10¹⁷ |
| 600 | 10¹⁷ | −0.444 | −824 | −807 | −864 | −821 | −821 | 8.53×10¹³ |
| 600 | 3×10¹⁷ | −0.387 | −729 | −712 | −769 | −727 | −726 | 2.56×10¹⁴ |
| 600 | 10¹⁸ | −0.325 | −626 | −608 | −666 | −623 | −622 | 8.53×10¹⁴ |
| 600 | 3×10¹⁸ | −0.268 | −531 | −514 | −571 | −528 | −527 | 2.55×10¹⁵ |
| 600 | 10¹⁹ | −0.205 | −427 | −410 | −467 | −424 | −424 | 8.45×10¹⁵ |
| 600 | 3×10¹⁹ | −0.147 | −332 | −315 | −372 | −329 | −329 | 2.49×10¹⁶ |
| 600 | 10²⁰ | −0.082 | −227 | −210 | −267 | −225 | −224 | 7.75×10¹⁶ |
| 600 | 3×10²⁰ | −0.015 | −132 | −112 | −168 | −129 | −130 | 1.92×10¹⁷ |
| 600 | 10²¹ | +0.089 | −39 | −19 | −75 | −37 | −38 | 3.55×10¹⁷ |
| 900 | 10¹⁷ | −0.697 | −857 | −844 | −902 | −855 | −855 | 5.54×10¹³ |
| 900 | 3×10¹⁷ | −0.612 | −763 | −750 | −815 | −761 | −761 | 1.66×10¹⁴ |
| 900 | 10¹⁸ | −0.519 | −659 | −647 | −712 | −657 | −657 | 5.53×10¹⁴ |
| 900 | 3×10¹⁸ | −0.433 | −564 | −552 | −619 | −562 | −562 | 1.66×10¹⁵ |
| 900 | 10¹⁹ | −0.340 | −460 | −448 | −516 | −459 | −459 | 5.50×10¹⁵ |
| 900 | 3×10¹⁹ | −0.253 | −366 | −354 | −421 | −364 | −364 | 1.63×10¹⁶ |
| 900 | 10²⁰ | −0.157 | −262 | −250 | −318 | −260 | −260 | 5.18×10¹⁶ |
| 900 | 3×10²⁰ | −0.061 | −167 | −156 | −227 | −165 | −166 | 1.36×10¹⁷ |
| 900 | 10²¹ | +0.070 | −68 | −68 | −150 | −68 | −68 | 2.98×10¹⁷ |

With four different tenths of the k-points left out of the fit, the mean S at 300 K and 10¹⁹ electrons per cm³ is −375.9, −375.8, −376.1 and −375.8.

### Ordering S530

#### From the bands alone

The Seebeck coefficient S is the mean entropy that a carrier takes with it, over its charge. It depends on how the time between collisions changes with energy, and not on its size, so with few carriers, all of one kind, the bands nearly settle it. Rigid bands are filled to each doping. Two simple models show how much it hangs on the scattering: one time for all carriers, and a rate in proportion to the density of states, as sound waves give. σ/τ is the conductivity for each second of that one time. A mean S is tr(σS)/tr σ, in which each direction counts by its conductivity, so off-diagonal terms can put it outside the three entries shown. The second model's rate can turn the sign of S, which is that model's doing and no prediction. Where heat excites about as many carriers as the doping gives, electrons and holes cancel in S, which then hangs on the gap and on the ratio of their times.

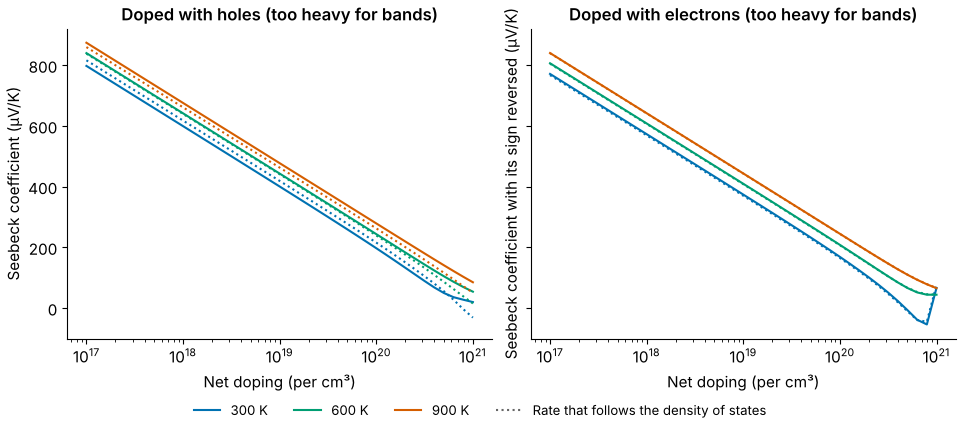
The Seebeck coefficient of state S530 of KEr3Te3Br18Cl4 (S542) from its bands alone, for grains side by side. Solid lines give every carrier the same time between collisions, and dotted ones a rate of scattering in proportion to the density of states. Where the carriers are too heavy for bands, the values are only formal.

With holes, which are too heavy for band transport, so that these are formal values, BoltzTraP2's sums give the following, with S in μV/K:

| T (K) | Net doping per cm³ | Fermi level into the band (eV) | S xx | S yy | S zz | Mean S | Mean S in the second model | σ/τ (S/(m s)) |
| --- | --- | --- | --- | --- | --- | --- | --- | --- |
| 300 | 10¹⁷ | −0.202 | +798 | +758 | +755 | +798 | +816 | 8.77×10¹⁴ |
| 300 | 3×10¹⁷ | −0.174 | +704 | +664 | +660 | +703 | +722 | 2.63×10¹⁵ |
| 300 | 10¹⁸ | −0.143 | +600 | +560 | +556 | +599 | +618 | 8.76×10¹⁵ |
| 300 | 3×10¹⁸ | −0.114 | +505 | +465 | +462 | +505 | +523 | 2.63×10¹⁶ |
| 300 | 10¹⁹ | −0.083 | +401 | +361 | +358 | +401 | +419 | 8.72×10¹⁶ |
| 300 | 3×10¹⁹ | −0.053 | +305 | +266 | +263 | +305 | +323 | 2.59×10¹⁷ |
| 300 | 10²⁰ | −0.018 | +198 | +161 | +159 | +197 | +216 | 8.28×10¹⁷ |
| 300 | 3×10²⁰ | +0.025 | +94 | +65 | +72 | +94 | +110 | 2.13×10¹⁸ |
| 300 | 10²¹ | +0.115 | +19 | +63 | +73 | +20 | −31 | 3.74×10¹⁸ |
| 600 | 10¹⁷ | −0.438 | +840 | +848 | +859 | +840 | +838 | 5.81×10¹⁴ |
| 600 | 3×10¹⁷ | −0.382 | +745 | +754 | +765 | +745 | +744 | 1.74×10¹⁵ |
| 600 | 10¹⁸ | −0.319 | +642 | +650 | +662 | +642 | +640 | 5.80×10¹⁵ |
| 600 | 3×10¹⁸ | −0.262 | +547 | +556 | +568 | +547 | +545 | 1.74×10¹⁶ |
| 600 | 10¹⁹ | −0.200 | +443 | +453 | +464 | +443 | +441 | 5.77×10¹⁶ |
| 600 | 3×10¹⁹ | −0.142 | +348 | +359 | +371 | +348 | +346 | 1.71×10¹⁷ |
| 600 | 10²⁰ | −0.076 | +243 | +260 | +274 | +244 | +239 | 5.48×10¹⁷ |
| 600 | 3×10²⁰ | −0.007 | +148 | +183 | +200 | +148 | +137 | 1.45×10¹⁸ |
| 600 | 10²¹ | +0.096 | +53 | +172 | +173 | +54 | +15 | 3.12×10¹⁸ |
| 900 | 10¹⁷ | −0.694 | +873 | +964 | +970 | +874 | +860 | 3.97×10¹⁴ |
| 900 | 3×10¹⁷ | −0.609 | +779 | +870 | +875 | +780 | +765 | 1.19×10¹⁵ |
| 900 | 10¹⁸ | −0.516 | +675 | +767 | +772 | +676 | +661 | 3.97×10¹⁵ |
| 900 | 3×10¹⁸ | −0.430 | +580 | +672 | +677 | +581 | +567 | 1.19×10¹⁶ |
| 900 | 10¹⁹ | −0.337 | +476 | +569 | +574 | +477 | +463 | 3.95×10¹⁶ |
| 900 | 3×10¹⁹ | −0.251 | +382 | +476 | +481 | +383 | +368 | 1.17×10¹⁷ |
| 900 | 10²⁰ | −0.154 | +278 | +378 | +382 | +279 | +263 | 3.79×10¹⁷ |
| 900 | 3×10²⁰ | −0.059 | +183 | +299 | +301 | +184 | +164 | 1.03×10¹⁸ |
| 900 | 10²¹ | +0.065 | +82 | +239 | +230 | +85 | +50 | 2.47×10¹⁸ |

With four different tenths of the k-points left out of the fit, the mean S at 300 K and 10¹⁹ holes per cm³ is +400.7, +400.4, +400.5 and +400.6.

With electrons, which are too heavy for band transport, so that these are formal values, BoltzTraP2's sums give the following, with S in μV/K:

| T (K) | Net doping per cm³ | Fermi level into the band (eV) | S xx | S yy | S zz | Mean S | Mean S in the second model | σ/τ (S/(m s)) |
| --- | --- | --- | --- | --- | --- | --- | --- | --- |
| 300 | 10¹⁷ | −0.205 | −774 | −764 | −821 | −772 | −768 | 1.58×10¹⁴ |
| 300 | 3×10¹⁷ | −0.176 | −679 | −669 | −726 | −677 | −673 | 4.74×10¹⁴ |
| 300 | 10¹⁸ | −0.145 | −575 | −565 | −622 | −573 | −569 | 1.58×10¹⁵ |
| 300 | 3×10¹⁸ | −0.117 | −481 | −471 | −528 | −478 | −474 | 4.72×10¹⁵ |
| 300 | 10¹⁹ | −0.085 | −376 | −367 | −424 | −374 | −370 | 1.56×10¹⁶ |
| 300 | 3×10¹⁹ | −0.056 | −280 | −271 | −330 | −278 | −274 | 4.55×10¹⁶ |
| 300 | 10²⁰ | −0.021 | −170 | −165 | −227 | −169 | −165 | 1.38×10¹⁷ |
| 300 | 3×10²⁰ | +0.018 | −56 | −62 | −122 | −57 | −53 | 2.98×10¹⁷ |
| 300 | 10²¹ | +0.120 | −89 | +99 | −12 | −66 | −77 | 1.95×10¹⁷ |
| 600 | 10¹⁷ | −0.441 | −810 | −797 | −850 | −807 | −805 | 7.99×10¹³ |
| 600 | 3×10¹⁷ | −0.384 | −715 | −703 | −756 | −712 | −711 | 2.40×10¹⁴ |
| 600 | 10¹⁸ | −0.322 | −611 | −599 | −652 | −608 | −607 | 7.98×10¹⁴ |
| 600 | 3×10¹⁸ | −0.265 | −517 | −504 | −558 | −514 | −512 | 2.39×10¹⁵ |
| 600 | 10¹⁹ | −0.202 | −413 | −400 | −454 | −410 | −408 | 7.90×10¹⁵ |
| 600 | 3×10¹⁹ | −0.144 | −317 | −304 | −359 | −314 | −313 | 2.32×10¹⁶ |
| 600 | 10²⁰ | −0.078 | −212 | −197 | −254 | −208 | −207 | 7.17×10¹⁶ |
| 600 | 3×10²⁰ | −0.009 | −114 | −93 | −155 | −109 | −109 | 1.71×10¹⁷ |
| 600 | 10²¹ | +0.113 | −52 | +7 | −91 | −44 | −44 | 2.82×10¹⁷ |
| 900 | 10¹⁷ | −0.688 | −844 | −828 | −904 | −840 | −840 | 5.30×10¹³ |
| 900 | 3×10¹⁷ | −0.603 | −749 | −733 | −816 | −746 | −745 | 1.59×10¹⁴ |
| 900 | 10¹⁸ | −0.510 | −646 | −630 | −717 | −642 | −642 | 5.30×10¹⁴ |
| 900 | 3×10¹⁸ | −0.425 | −551 | −535 | −623 | −547 | −547 | 1.59×10¹⁵ |
| 900 | 10¹⁹ | −0.331 | −447 | −431 | −521 | −444 | −443 | 5.26×10¹⁵ |
| 900 | 3×10¹⁹ | −0.244 | −352 | −336 | −427 | −349 | −348 | 1.55×10¹⁶ |
| 900 | 10²⁰ | −0.147 | −248 | −232 | −326 | −245 | −244 | 4.90×10¹⁶ |
| 900 | 3×10²⁰ | −0.048 | −155 | −135 | −240 | −151 | −151 | 1.26×10¹⁷ |
| 900 | 10²¹ | +0.096 | −67 | −57 | −194 | −65 | −66 | 2.64×10¹⁷ |

With four different tenths of the k-points left out of the fit, the mean S at 300 K and 10¹⁹ electrons per cm³ is −374.0, −373.9, −374.2 and −373.9.

#### Limits

The error bar on a Seebeck coefficient from the bands alone is its largest change when a tenth of the k-points is left out of the fit. That covers the sampling alone, and not the functional or the model. Along [−1 2 1] and [0 −1 2] the holes' mass is over 3, so their motion that way would be by hopping, and band transport's values along it aren't to be believed. Spin–orbit coupling is left out of S542 and S530, though heavy elements make up much of a band edge in the run that relaxed the cell, so that side's mass is uncertain. The 4f electrons are held in the core, so their levels and moments, which may trap or scatter carriers, are left out. No power factor of S542 is given for holes. It would need the static permittivity and the elastic constants of this cell from DFT. No power factor of S542 is given for electrons. The electrons' conductivity mass is over 3 electron masses, so they would go only about an atomic spacing between collisions, and band transport doesn't describe them. The electrons are so heavy that they may hop, and the Seebeck coefficient of a band then doesn't apply. The bands are taken as rigid, and as they are at 0 K. Whether the crystal can be doped so far, or survives these temperatures, isn't decided here.
